# Simulated properties of Na5SbO, polymorph S8

The nominal charges in Na5SbO are Na +1, Sb -3 and O -2. A structure search gave the polymorphs and their orderings their names. “The learned potential” is the interatomic potential of that search. These logs supplement a report on the compound, whose other calculations supply the inputs that aren't derived here.

S8, an ordered state, as relaxed in r²SCAN+rVV10 with no U, in fractional coordinates:
P21/c; a 8.620, b 5.925, c 12.544, α 90.0, β 111.5, γ 90.0
Na 4e 0.846 0.289 0.960
Na 4e 0.152 0.791 0.780
Na 4e 0.797 0.875 0.826
Na 4e 0.513 0.012 0.140
Na 4e 0.512 0.011 0.366
Sb 4e 0.799 0.745 0.575
O 4e 0.638 0.217 0.785
Na has 3 or 4 Sb/O at 2.29–3.57 Å (uncounted ones from 3.61).
By those neighbours, the Na polyhedra share corners and edges with one another and form a three-dimensional network. All the bonds between cations and anions together form a three-dimensional network.

A calculation below may use another cell or other axes, or relax the structure again.

## Thermal expansion and heat capacity of polymorph S8

The phonons here are calculated in the learned interatomic potential that was used for the structure search.

A harmonic crystal doesn't expand. A real one does because its frequencies change with strain, so that straining it can lower the phonons' free energy at the cost of some elastic energy. Two routes are taken. The first expands to first order about the static structure, which gives every direction. The second finds the least of the free energy over several volumes, which also gives the bulk modulus against temperature, but it keeps the static shape of the cell at each volume. Neither includes the change of frequency that the phonons' own amplitudes bring.

### Polymorph S8

The structure (P2_1/c, 28 atoms) was taken from DFT and relaxed again in the learned potential, since phonons need a structure at rest in the forces that are used. Its volume went from 21.285 to 21.468 Å³ per atom, a change of 0.9%, and the furthest that an atom moved within the cell was 0.018 Å. The conventional cell is then a = 8.674, b = 5.899 and c = 12.629 Å, with α = 90.0°, β = 111.5° and γ = 90.0°.

The force constants come from moving each of the 28 atoms of the primitive cell by ±0.02 Å along three axes, in a supercell of 280 atoms whose shortest repeat is 18.3 Å. On a mesh of 12×8×6 wave vectors, which avoids Γ, the frequencies reach 11.60 THz and average 5.21 THz. The lowest is 0.27 THz, so none is imaginary.

The mesh's modes are spread as follows, per atom of the crystal. Each mode is divided among the elements by their shares of its kinetic energy.

| Frequency (THz) | All | O | Na | Sb |
| --- | --- | --- | --- | --- |
| 0.00 to 0.39 | 0.0010 | 0.0001 | 0.0004 | 0.0005 |
| 0.39 to 0.77 | 0.0061 | 0.0004 | 0.0028 | 0.0030 |
| 0.77 to 1.16 | 0.0224 | 0.0011 | 0.0103 | 0.0110 |
| 1.16 to 1.55 | 0.0799 | 0.0021 | 0.0389 | 0.0388 |
| 1.55 to 1.93 | 0.1381 | 0.0024 | 0.0705 | 0.0653 |
| 1.93 to 2.32 | 0.1742 | 0.0031 | 0.0810 | 0.0902 |
| 2.32 to 2.71 | 0.1908 | 0.0040 | 0.0931 | 0.0938 |
| 2.71 to 3.09 | 0.1426 | 0.0034 | 0.0907 | 0.0486 |
| 3.09 to 3.48 | 0.1844 | 0.0063 | 0.1479 | 0.0302 |
| 3.48 to 3.87 | 0.1910 | 0.0080 | 0.1612 | 0.0218 |
| 3.87 to 4.25 | 0.1735 | 0.0059 | 0.1560 | 0.0116 |
| 4.25 to 4.64 | 0.1344 | 0.0034 | 0.1270 | 0.0040 |
| 4.64 to 5.03 | 0.1509 | 0.0029 | 0.1449 | 0.0031 |
| 5.03 to 5.41 | 0.1135 | 0.0031 | 0.1089 | 0.0014 |
| 5.41 to 5.80 | 0.0908 | 0.0029 | 0.0868 | 0.0010 |
| 5.80 to 6.19 | 0.1644 | 0.0050 | 0.1585 | 0.0010 |
| 6.19 to 6.57 | 0.1714 | 0.0044 | 0.1660 | 0.0010 |
| 6.57 to 6.96 | 0.1802 | 0.0068 | 0.1725 | 0.0009 |
| 6.96 to 7.35 | 0.1078 | 0.0047 | 0.1029 | 0.0002 |
| 7.35 to 7.73 | 0.0872 | 0.0083 | 0.0785 | 0.0004 |
| 7.73 to 8.12 | 0.0588 | 0.0050 | 0.0536 | 0.0001 |
| 8.12 to 8.51 | 0.0081 | 0.0003 | 0.0077 | 0.0000 |
| 8.51 to 8.89 | 0.0269 | 0.0189 | 0.0079 | 0.0001 |
| 8.89 to 9.28 | 0.0755 | 0.0559 | 0.0194 | 0.0002 |
| 9.28 to 9.67 | 0.0404 | 0.0317 | 0.0086 | 0.0001 |
| 9.67 to 10.05 | 0.0718 | 0.0598 | 0.0120 | 0.0000 |
| 10.05 to 10.44 | 0.0562 | 0.0477 | 0.0084 | 0.0001 |
| 10.44 to 10.82 | 0.0967 | 0.0808 | 0.0158 | 0.0002 |
| 10.82 to 11.21 | 0.0525 | 0.0432 | 0.0092 | 0.0001 |
| 11.21 to 11.60 | 0.0086 | 0.0069 | 0.0016 | 0.0000 |

#### Heat capacity and entropy

With x = hν/kT, a mode adds k·x²eˣ/(eˣ − 1)² to the heat capacity, k[x/(eˣ − 1) − ln(1 − e⁻ˣ)] to the entropy, and hν/2 + kT ln(1 − e⁻ˣ) to the free energy. These are averaged over the mesh, and given per atom. The mean square frequency is 34.13 THz², which corresponds to a Debye temperature of (h/k)·√(5⟨ν²⟩/3) = 362 K.

| T (K) | Free energy (meV) | Energy (meV) | Entropy (k) | Cv (k) | Cv (J/(g K)) |
| --- | --- | --- | --- | --- | --- |
| 0 | 32.32 | 32.32 | 0.0000 | 0.0000 | 0.0000 |
| 30 | 32.22 | 32.62 | 0.1530 | 0.3847 | 0.0886 |
| 40 | 32.03 | 33.06 | 0.2991 | 0.6444 | 0.1484 |
| 50 | 31.70 | 33.72 | 0.4706 | 0.8999 | 0.2072 |
| 75 | 30.18 | 36.28 | 0.9446 | 1.4513 | 0.3343 |
| 100 | 27.63 | 39.87 | 1.4209 | 1.8564 | 0.4276 |
| 125 | 24.08 | 44.20 | 1.8676 | 2.1411 | 0.4931 |
| 150 | 19.61 | 49.04 | 2.2767 | 2.3405 | 0.5390 |
| 200 | 8.22 | 59.70 | 2.9872 | 2.5849 | 0.5953 |
| 250 | −5.97 | 71.15 | 3.5798 | 2.7187 | 0.6261 |
| 300 | −22.50 | 83.05 | 4.0831 | 2.7982 | 0.6445 |
| 350 | −41.05 | 95.23 | 4.5185 | 2.8487 | 0.6561 |
| 400 | −61.36 | 107.58 | 4.9012 | 2.8826 | 0.6639 |
| 450 | −83.23 | 120.05 | 5.2422 | 2.9064 | 0.6694 |
| 500 | −106.49 | 132.61 | 5.5493 | 2.9237 | 0.6733 |
| 600 | −156.68 | 157.92 | 6.0846 | 2.9465 | 0.6786 |
| 700 | −211.13 | 183.37 | 6.5399 | 2.9605 | 0.6818 |
| 800 | −269.23 | 208.92 | 6.9359 | 2.9696 | 0.6839 |
| 900 | −330.53 | 234.54 | 7.2861 | 2.9760 | 0.6854 |
| 1000 | −394.69 | 260.21 | 7.5998 | 2.9805 | 0.6864 |

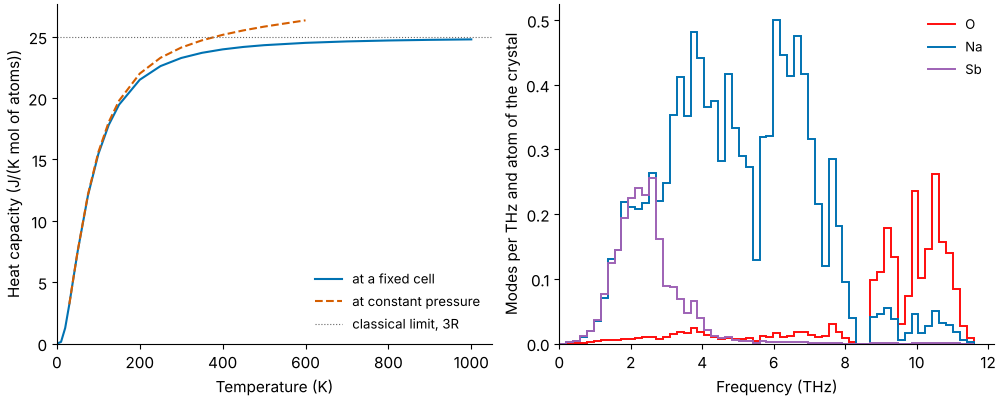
The lattice's heat capacity in S8 (left), and the density of the phonons from which it comes, divided among the elements by their shares of each mode's kinetic energy (right). The curve at constant pressure ends before the strain from warming passes 1.7% in the mean or 3% in one direction.

#### Stiffness

The cell was strained by ±0.6% in each of the six Voigt directions, with shears as engineering strains, and its atoms were relaxed each time. x, y and z are the Cartesian axes in which the conventional cell's unit vectors are a = (1.000, 0.000, 0.000), b = (0.000, 1.000, 0.000), c = (−0.367, 0.000, 0.930). Stresses are in GPa, and positive in tension.

| Strain | xx | yy | zz | yz | xz | xy | Energy (meV/atom) | Largest shift (Å) |
| --- | --- | --- | --- | --- | --- | --- | --- | --- |
| +xx | 0.334 | 0.069 | 0.085 | 0.000 | 0.005 | 0.000 | 0.135 | 0.006 |
| −xx | −0.349 | −0.073 | −0.088 | 0.000 | −0.002 | 0.000 | 0.139 | 0.006 |
| +yy | 0.071 | 0.212 | 0.087 | 0.000 | −0.004 | 0.000 | 0.087 | 0.030 |
| −yy | −0.071 | −0.229 | −0.091 | 0.000 | 0.004 | 0.000 | 0.091 | 0.025 |
| +zz | 0.085 | 0.085 | 0.329 | 0.000 | −0.006 | 0.000 | 0.133 | 0.007 |
| −zz | −0.089 | −0.092 | −0.340 | 0.000 | 0.006 | 0.000 | 0.136 | 0.007 |
| +yz | −0.001 | −0.001 | −0.001 | 0.115 | 0.000 | −0.015 | 0.047 | 0.008 |
| −yz | −0.001 | −0.001 | −0.001 | −0.115 | 0.000 | 0.015 | 0.047 | 0.008 |
| +xz | 0.002 | −0.005 | −0.007 | 0.000 | 0.127 | 0.000 | 0.051 | 0.004 |
| −xz | −0.005 | 0.003 | 0.005 | 0.000 | −0.127 | 0.000 | 0.051 | 0.005 |
| +xy | 0.000 | 0.000 | −0.001 | −0.015 | 0.001 | 0.076 | 0.031 | 0.016 |
| −xy | 0.000 | 0.000 | −0.001 | 0.015 | 0.001 | −0.076 | 0.031 | 0.016 |

Each column of the stiffness is the difference between two such stresses over 0.012. So C₁₁ = (0.334 − (−0.349))/0.012 = 56.9 GPa. Making the matrix symmetric and giving it the relaxed structure's symmetry changes no entry by more than 0.1 GPa.

| C (GPa) | xx | yy | zz | yz | xz | xy |
| --- | --- | --- | --- | --- | --- | --- |
| xx | 56.9 | 11.8 | 14.5 | 0.0 | 0.6 | 0.0 |
| yy | 11.8 | 36.7 | 14.8 | 0.0 | −0.7 | 0.0 |
| zz | 14.5 | 14.8 | 55.8 | 0.0 | −1.0 | 0.0 |
| yz | 0.0 | 0.0 | 0.0 | 19.2 | 0.0 | −2.5 |
| xz | 0.6 | −0.7 | −1.0 | 0.0 | 21.1 | 0.0 |
| xy | 0.0 | 0.0 | 0.0 | −2.5 | 0.0 | 12.7 |

Its least eigenvalue is 11.9 GPa, so it resists every strain. Its inverse is the compliance S, and one over the sum of S's upper left nine entries is the static bulk modulus under even pressure, 24.6 GPa.

#### Grüneisen parameters

The force constants were calculated again in each of the twelve strained cells. A mode with eigenvector e and angular frequency ω then has γᵢ = −⟨e|∂D/∂εᵢ|e⟩/(2ω²) = −∂ln ω/∂εᵢ, where D is the dynamical matrix, and its volume parameter is the mean of γ along x, y and z. The optical modes at Γ are these. Each tensor is given the relaxed structure's symmetry, since a supercell can have less. Modes within 0.005 THz share their mean. No separate long-range electric term is added to the phonons, so the splitting of longitudinal from transverse optical modes is missing at Γ and rough near it.

| Mode | THz | Mostly | γ xx | γ yy | γ zz | γ volume |
| --- | --- | --- | --- | --- | --- | --- |
| 4 | 1.42 | Na 91% | 0.22 | 14.42 | 2.04 | 5.56 |
| 5 | 1.57 | Sb 55% | 0.10 | 0.93 | −0.38 | 0.22 |
| 6 | 1.82 | Na 55% | 2.46 | 8.50 | 1.45 | 4.14 |
| 7 | 1.95 | Sb 80% | 2.19 | 1.08 | 1.66 | 1.65 |
| 8 | 1.96 | Na 52% | 1.47 | 2.78 | 0.50 | 1.58 |
| 9 | 1.98 | Na 48% | 1.18 | 1.07 | 2.24 | 1.50 |
| 10 | 2.00 | Na 85% | 0.48 | 3.05 | 0.60 | 1.38 |
| 11 | 2.07 | Sb 87% | 0.69 | 0.30 | 1.54 | 0.84 |
| 12 | 2.25 | Na 83% | 0.50 | 1.07 | 1.21 | 0.93 |
| 13 | 2.28 | Na 50% | 3.31 | 1.51 | 1.29 | 2.04 |
| 14 | 2.34 | Na 79% | −1.34 | 3.37 | 1.89 | 1.31 |
| 15 | 2.37 | Sb 81% | 1.01 | 0.78 | 2.03 | 1.27 |
| 16 | 2.43 | Na 69% | 2.87 | 1.22 | 0.79 | 1.63 |
| 17 | 2.67 | Sb 51% | 0.57 | 1.93 | 1.75 | 1.42 |
| 18 | 2.72 | Sb 82% | 1.60 | 0.90 | 1.01 | 1.17 |
| 19 | 2.83 | Na 71% | 0.71 | 1.60 | 1.36 | 1.22 |
| 20 | 2.90 | Sb 59% | 0.88 | 1.69 | 1.50 | 1.36 |
| 21 | 2.99 | Na 53% | 0.99 | 1.91 | 2.74 | 1.88 |
| 22 | 3.00 | Na 78% | 2.62 | 2.74 | 0.49 | 1.95 |
| 23 | 3.07 | Na 87% | 1.17 | 2.28 | 1.37 | 1.61 |
| 24 | 3.11 | Na 90% | 2.56 | 3.03 | 2.28 | 2.62 |
| 25 | 3.16 | Na 67% | 2.00 | 1.73 | 1.28 | 1.67 |
| 26 | 3.18 | Na 67% | 1.66 | 0.45 | 1.85 | 1.32 |
| 27 | 3.36 | Na 96% | 1.76 | 2.82 | 1.79 | 2.12 |
| 28 | 3.38 | Na 74% | 0.91 | 1.95 | 2.98 | 1.95 |
| 29 | 3.59 | Na 95% | 0.88 | 0.79 | 1.10 | 0.93 |
| 30 | 3.60 | Na 81% | 2.45 | 1.57 | 2.11 | 2.04 |
| 31 | 3.72 | Na 91% | 2.29 | 0.75 | 2.57 | 1.87 |
| 32 | 3.75 | Na 86% | 1.04 | 0.99 | 1.93 | 1.32 |
| 33 | 4.01 | Na 96% | 1.65 | 0.24 | 1.21 | 1.03 |
| 34 | 4.05 | Na 92% | 2.12 | 1.07 | 1.67 | 1.62 |
| 35 | 4.11 | Na 96% | 1.80 | 2.27 | 1.92 | 2.00 |
| 36 | 4.17 | Na 88% | 1.19 | 1.01 | 1.51 | 1.23 |
| 37 | 4.21 | Na 94% | 1.59 | 1.30 | 2.32 | 1.74 |
| 38 | 4.34 | Na 96% | 1.62 | 1.22 | 1.56 | 1.47 |
| 39 | 4.34 | Na 99% | 1.62 | 1.22 | 1.56 | 1.47 |
| 40 | 4.38 | Na 97% | 0.30 | 0.53 | 1.62 | 0.82 |
| 41 | 4.52 | Na 93% | 1.98 | 0.87 | 1.15 | 1.33 |
| 42 | 4.62 | Na 85% | 1.40 | 0.90 | 2.41 | 1.57 |
| 43 | 4.73 | Na 95% | 1.63 | 0.85 | 1.68 | 1.39 |
| 44 | 4.92 | Na 98% | 0.78 | 0.65 | 1.09 | 0.84 |
| 45 | 5.22 | Na 95% | 1.43 | 0.75 | 1.57 | 1.25 |
| 46 | 5.28 | Na 98% | 1.29 | 0.38 | 1.07 | 0.92 |
| 47 | 5.29 | Na 99% | 0.58 | 0.03 | 1.02 | 0.54 |
| 48 | 5.31 | Na 95% | 2.23 | 0.48 | 1.24 | 1.32 |
| 49 | 5.55 | Na 96% | 0.87 | 0.40 | 1.16 | 0.81 |
| 50 | 5.66 | Na 89% | 1.03 | 0.75 | 1.00 | 0.92 |
| 51 | 5.97 | Na 99% | 1.68 | 0.39 | 1.17 | 1.08 |
| 52 | 5.98 | Na 93% | 1.05 | 0.23 | 0.82 | 0.70 |
| 53 | 6.08 | Na 95% | 0.87 | 0.52 | 0.90 | 0.76 |
| 54 | 6.14 | Na 98% | 1.34 | 0.63 | 1.15 | 1.04 |
| 55 | 6.19 | Na 98% | 0.92 | 0.30 | 1.18 | 0.80 |
| 56 | 6.23 | Na 98% | 0.98 | 0.23 | 1.01 | 0.74 |
| 57 | 6.28 | Na 97% | 1.27 | 1.17 | 0.88 | 1.10 |
| 58 | 6.29 | Na 100% | 1.76 | 0.30 | 1.17 | 1.08 |
| 59 | 6.32 | Na 97% | 1.01 | 0.52 | 0.96 | 0.83 |
| 60 | 6.50 | Na 98% | 0.46 | 0.53 | 0.96 | 0.65 |
| 61 | 6.58 | Na 93% | 0.55 | 0.10 | 0.76 | 0.47 |
| 62 | 6.72 | Na 99% | 1.23 | 1.42 | 0.83 | 1.16 |
| 63 | 6.78 | Na 89% | 0.63 | 0.18 | 0.87 | 0.56 |
| 64 | 6.88 | Na 96% | 0.30 | 0.45 | 1.04 | 0.60 |
| 65 | 7.17 | Na 100% | 1.01 | 0.98 | 0.92 | 0.97 |
| 66 | 7.18 | Na 99% | 0.89 | 0.81 | 0.93 | 0.88 |
| 67 | 7.23 | Na 90% | 0.50 | 1.32 | 0.00 | 0.60 |
| 68 | 7.42 | Na 85% | 0.82 | 0.59 | 1.05 | 0.82 |
| 69 | 7.49 | Na 94% | 0.65 | 1.23 | 0.33 | 0.74 |
| 70 | 7.76 | Na 82% | 0.86 | 0.93 | 1.36 | 1.05 |
| 71 | 8.08 | Na 97% | 0.92 | 0.86 | 0.55 | 0.78 |
| 72 | 8.22 | Na 97% | 0.94 | 0.89 | 0.66 | 0.83 |
| 73 | 8.76 | O 71% | 1.23 | 1.22 | 1.21 | 1.22 |
| 74 | 8.81 | O 68% | 1.17 | 1.13 | 1.18 | 1.16 |
| 75 | 9.13 | O 91% | 1.10 | 1.51 | 1.05 | 1.22 |
| 76 | 9.31 | O 90% | 0.96 | 1.47 | 1.08 | 1.17 |
| 77 | 9.76 | O 81% | 1.42 | 1.18 | 1.37 | 1.32 |
| 78 | 9.96 | O 82% | 0.93 | 1.22 | 1.62 | 1.26 |
| 79 | 10.27 | O 86% | 1.06 | 1.02 | 1.24 | 1.11 |
| 80 | 10.39 | O 83% | 1.52 | −0.03 | 0.97 | 0.82 |
| 81 | 10.47 | O 82% | 1.45 | 0.15 | 0.97 | 0.86 |
| 82 | 10.57 | O 80% | 1.64 | −0.01 | 0.77 | 0.80 |
| 83 | 10.59 | O 82% | 1.67 | 0.09 | 0.66 | 0.81 |
| 84 | 11.35 | O 80% | 1.13 | 1.03 | 0.99 | 1.05 |

Over the whole mesh, with the branches numbered by frequency at each wave vector:

| Branch | Range (THz) | Mean γ | Its standard deviation | Heat capacity at 300 K (k) | Mostly |
| --- | --- | --- | --- | --- | --- |
| 1 | 0.27 to 1.52 | 1.96 | 1.46 | 0.997 | Sb 49% |
| 2 | 0.30 to 1.56 | 2.21 | 1.09 | 0.997 | Sb 51% |
| 3 | 0.44 to 1.63 | 2.27 | 1.05 | 0.996 | Na 49% |
| 4 | 1.26 to 1.72 | 2.22 | 1.08 | 0.995 | Na 52% |
| 5 | 1.47 to 1.82 | 1.82 | 0.66 | 0.994 | Na 50% |
| 6 | 1.63 to 1.89 | 2.09 | 0.67 | 0.993 | Na 55% |
| 7 | 1.70 to 2.05 | 1.82 | 0.58 | 0.992 | Sb 51% |
| 8 | 1.81 to 2.10 | 1.77 | 0.59 | 0.992 | Sb 50% |
| 9 | 1.95 to 2.26 | 1.52 | 0.51 | 0.991 | Sb 52% |
| 10 | 2.01 to 2.27 | 1.38 | 0.37 | 0.990 | Sb 51% |
| 11 | 2.04 to 2.41 | 1.34 | 0.38 | 0.989 | Sb 52% |
| 12 | 2.14 to 2.45 | 1.38 | 0.37 | 0.989 | Sb 54% |
| 13 | 2.18 to 2.53 | 1.45 | 0.37 | 0.988 | Sb 49% |
| 14 | 2.23 to 2.57 | 1.38 | 0.30 | 0.987 | Sb 54% |
| 15 | 2.34 to 2.60 | 1.33 | 0.26 | 0.987 | Sb 50% |
| 16 | 2.43 to 2.68 | 1.24 | 0.24 | 0.986 | Na 49% |
| 17 | 2.52 to 2.81 | 1.29 | 0.30 | 0.985 | Na 50% |
| 18 | 2.55 to 2.89 | 1.41 | 0.27 | 0.984 | Na 54% |
| 19 | 2.61 to 3.04 | 1.58 | 0.32 | 0.983 | Na 67% |
| 20 | 2.65 to 3.07 | 1.52 | 0.26 | 0.982 | Na 65% |
| 21 | 2.71 to 3.27 | 1.61 | 0.30 | 0.981 | Na 73% |
| 22 | 2.79 to 3.30 | 1.55 | 0.26 | 0.980 | Na 73% |
| 23 | 3.03 to 3.40 | 1.62 | 0.31 | 0.978 | Na 81% |
| 24 | 3.09 to 3.46 | 1.60 | 0.29 | 0.977 | Na 81% |
| 25 | 3.16 to 3.54 | 1.52 | 0.30 | 0.976 | Na 80% |
| 26 | 3.19 to 3.58 | 1.54 | 0.30 | 0.976 | Na 82% |
| 27 | 3.29 to 3.68 | 1.64 | 0.27 | 0.974 | Na 85% |
| 28 | 3.32 to 3.71 | 1.67 | 0.27 | 0.973 | Na 83% |
| 29 | 3.51 to 3.76 | 1.67 | 0.27 | 0.972 | Na 85% |
| 30 | 3.61 to 3.79 | 1.68 | 0.26 | 0.971 | Na 83% |
| 31 | 3.69 to 3.93 | 1.65 | 0.24 | 0.970 | Na 85% |
| 32 | 3.75 to 3.98 | 1.50 | 0.23 | 0.969 | Na 85% |
| 33 | 3.83 to 4.02 | 1.36 | 0.24 | 0.968 | Na 88% |
| 34 | 3.87 to 4.10 | 1.25 | 0.24 | 0.967 | Na 90% |
| 35 | 3.96 to 4.19 | 1.29 | 0.25 | 0.965 | Na 91% |
| 36 | 4.01 to 4.34 | 1.28 | 0.24 | 0.964 | Na 91% |
| 37 | 4.15 to 4.48 | 1.14 | 0.28 | 0.962 | Na 93% |
| 38 | 4.20 to 4.55 | 1.21 | 0.28 | 0.961 | Na 94% |
| 39 | 4.25 to 4.67 | 1.25 | 0.26 | 0.959 | Na 95% |
| 40 | 4.31 to 4.70 | 1.21 | 0.23 | 0.958 | Na 95% |
| 41 | 4.47 to 4.77 | 1.25 | 0.30 | 0.955 | Na 95% |
| 42 | 4.53 to 4.84 | 1.24 | 0.16 | 0.954 | Na 96% |
| 43 | 4.72 to 4.96 | 1.21 | 0.16 | 0.952 | Na 96% |
| 44 | 4.78 to 5.02 | 1.13 | 0.19 | 0.950 | Na 96% |
| 45 | 4.93 to 5.37 | 1.17 | 0.18 | 0.947 | Na 97% |
| 46 | 5.00 to 5.40 | 1.12 | 0.20 | 0.945 | Na 97% |
| 47 | 5.12 to 5.47 | 1.04 | 0.18 | 0.943 | Na 95% |
| 48 | 5.20 to 5.51 | 1.00 | 0.09 | 0.942 | Na 96% |
| 49 | 5.49 to 5.76 | 0.97 | 0.10 | 0.935 | Na 96% |
| 50 | 5.56 to 5.85 | 0.94 | 0.09 | 0.933 | Na 95% |
| 51 | 5.64 to 5.99 | 0.91 | 0.11 | 0.930 | Na 96% |
| 52 | 5.70 to 6.02 | 0.93 | 0.13 | 0.929 | Na 97% |
| 53 | 5.94 to 6.11 | 0.84 | 0.09 | 0.926 | Na 96% |
| 54 | 6.03 to 6.20 | 0.88 | 0.08 | 0.924 | Na 97% |
| 55 | 6.09 to 6.26 | 0.90 | 0.08 | 0.923 | Na 96% |
| 56 | 6.15 to 6.35 | 0.94 | 0.08 | 0.921 | Na 97% |
| 57 | 6.18 to 6.47 | 0.99 | 0.08 | 0.919 | Na 97% |
| 58 | 6.25 to 6.51 | 0.94 | 0.08 | 0.917 | Na 97% |
| 59 | 6.31 to 6.56 | 0.95 | 0.12 | 0.915 | Na 97% |
| 60 | 6.43 to 6.67 | 0.86 | 0.12 | 0.913 | Na 96% |
| 61 | 6.57 to 6.76 | 0.78 | 0.12 | 0.911 | Na 96% |
| 62 | 6.61 to 6.82 | 0.79 | 0.13 | 0.909 | Na 96% |
| 63 | 6.69 to 6.88 | 0.76 | 0.11 | 0.907 | Na 96% |
| 64 | 6.75 to 7.04 | 0.76 | 0.07 | 0.905 | Na 96% |
| 65 | 6.80 to 7.27 | 0.84 | 0.06 | 0.901 | Na 97% |
| 66 | 6.83 to 7.31 | 0.80 | 0.09 | 0.900 | Na 95% |
| 67 | 6.91 to 7.38 | 0.78 | 0.10 | 0.898 | Na 95% |
| 68 | 6.92 to 7.46 | 0.75 | 0.04 | 0.896 | Na 94% |
| 69 | 7.46 to 7.63 | 0.80 | 0.04 | 0.887 | Na 89% |
| 70 | 7.50 to 7.83 | 0.88 | 0.07 | 0.884 | Na 88% |
| 71 | 7.65 to 8.15 | 0.82 | 0.03 | 0.879 | Na 92% |
| 72 | 7.68 to 8.27 | 0.83 | 0.02 | 0.876 | Na 92% |
| 73 | 8.73 to 9.11 | 1.22 | 0.02 | 0.847 | O 70% |
| 74 | 8.76 to 9.25 | 1.21 | 0.01 | 0.844 | O 72% |
| 75 | 9.12 to 9.38 | 1.20 | 0.02 | 0.836 | O 78% |
| 76 | 9.21 to 9.59 | 1.16 | 0.03 | 0.831 | O 78% |
| 77 | 9.76 to 9.99 | 1.24 | 0.04 | 0.816 | O 83% |
| 78 | 9.84 to 10.05 | 1.22 | 0.04 | 0.813 | O 83% |
| 79 | 10.05 to 10.46 | 1.07 | 0.07 | 0.803 | O 85% |
| 80 | 10.08 to 10.53 | 0.95 | 0.11 | 0.799 | O 84% |
| 81 | 10.44 to 10.77 | 0.83 | 0.02 | 0.792 | O 84% |
| 82 | 10.50 to 10.92 | 0.85 | 0.04 | 0.789 | O 83% |
| 83 | 10.60 to 11.20 | 0.84 | 0.05 | 0.782 | O 82% |
| 84 | 10.78 to 11.60 | 0.89 | 0.09 | 0.774 | O 82% |

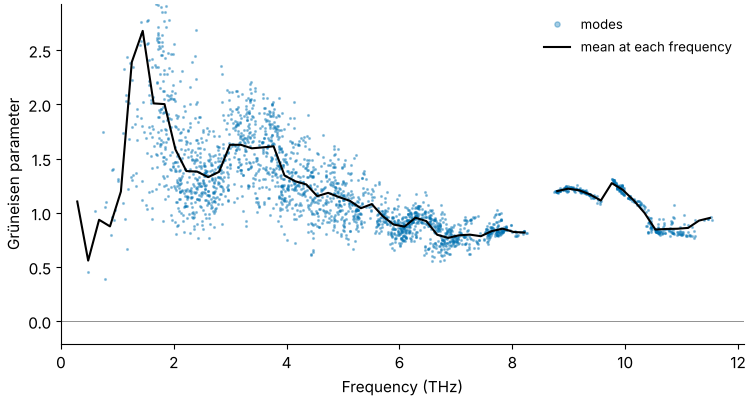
The volume Grüneisen parameters of 2,500 modes of S8 picked at random from the mesh, of which 15 lie outside the plot. A positive one softens as the crystal swells. Modes with a negative one hold 0.1% of the heat capacity at 300 K.

#### Expansion to first order

Warming at a fixed cell builds up a thermal pressure, positive in compression, whose slope with temperature is Σ c·γᵢ/V over the modes, where c is a mode's heat capacity. Letting the cell yield turns that into α = S·Σ c·γ/V. At 300 K, Cv = 2.7982 k per atom and V = 21.468 Å³ per atom, so Cv/V = 1.7996 MPa/K.

| Direction | γ, weighted by heat capacity | Thermal pressure's slope (MPa/K) | α (10⁻⁶/K) |
| --- | --- | --- | --- |
| xx | 1.189 | 2.139 | 21.87 |
| yy | 1.348 | 2.427 | 50.39 |
| zz | 1.248 | 2.246 | 21.06 |
| yz | 0.000 | 0.000 | 0.00 |
| xz | −0.139 | −0.251 | −9.84 |
| xy | 0.000 | 0.000 | 0.00 |

The first three add up to a volume coefficient of 93.3×10⁻⁶/K, and the shears are engineering strains. The tensor's principal values are 16.5, 26.4, 50.4×10⁻⁶/K. Zero-point motion alone swells the static cell by 1.05% in volume. The heat capacity at constant pressure adds T·V·α·C·α, which is 0.1021 k per atom at 300 K.

| T (K) | γ = αBV/Cv | α along a (10⁻⁶/K) | along b | along c | α volume | Volume over the static one (%) | Cp (J/(K mol of atoms)) |
| --- | --- | --- | --- | --- | --- | --- | --- |
| 30 | 1.917 | 0.96 | 17.93 | 1.70 | 19.25 | 1.070 | 3.204 |
| 40 | 1.767 | 2.76 | 24.65 | 4.23 | 29.71 | 1.095 | 5.372 |
| 50 | 1.658 | 4.82 | 29.55 | 6.92 | 38.93 | 1.129 | 7.510 |
| 75 | 1.492 | 9.60 | 37.29 | 12.57 | 56.48 | 1.250 | 12.150 |
| 100 | 1.407 | 13.22 | 41.76 | 16.41 | 68.14 | 1.407 | 15.591 |
| 125 | 1.360 | 15.79 | 44.56 | 18.96 | 75.96 | 1.587 | 18.041 |
| 150 | 1.332 | 17.61 | 46.42 | 20.69 | 81.31 | 1.784 | 19.786 |
| 200 | 1.301 | 19.87 | 48.58 | 22.77 | 87.76 | 2.209 | 21.995 |
| 250 | 1.286 | 21.12 | 49.72 | 23.88 | 91.25 | 2.657 | 23.282 |
| 300 | 1.278 | 21.87 | 50.39 | 24.53 | 93.31 | 3.119 | 24.114 |
| 350 | 1.273 | 22.34 | 50.80 | 24.95 | 94.62 | 3.589 | 24.702 |
| 400 | 1.270 | 22.66 | 51.08 | 25.22 | 95.49 | 4.064 | 25.150 |
| 450 | 1.267 | 22.89 | 51.28 | 25.42 | 96.10 | 4.543 | 25.513 |
| 500 | 1.266 | 23.05 | 51.42 | 25.56 | 96.55 | 5.025 | 25.819 |
| 600 | 1.264 | 23.27 | 51.60 | 25.74 | 97.14 | 5.994 | 26.333 |

Under 30 K the mesh is too coarse for the few modes that count. By 700 K the strain from warming has passed 1.7% in the mean or 3% in one direction, and a theory of first order gives no value.

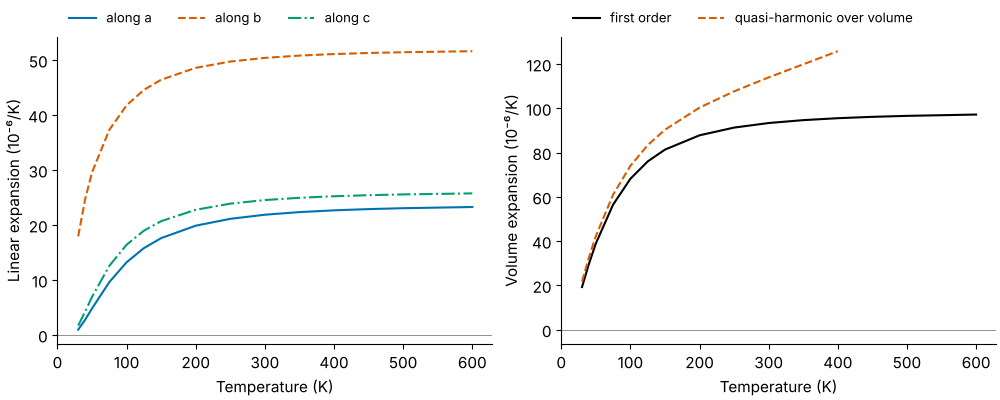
The coefficients of thermal expansion of S8, along the conventional cell's axes to first order (left) and of its volume (right). The first-order curves end before the strain from warming passes 1.7% in the mean or 3% in one direction. The quasi-harmonic curve ends where its least free energy leaves the volumes in the fit, or at 1,000 K.

#### The quasi-harmonic approximation over volume

At each of these volumes the cell's shape and the atoms were relaxed in the static potential, and the phonons were calculated again. Energies are in meV per atom, the static one being measured from the static minimum.

| Change (%) | Volume (Å³/atom) | Static energy | Static pressure (GPa) | Lowest mode (THz) | Mean (THz) | Phonons' free energy at 0 K | 300 K | 600 K | 900 K | In the fit |
| --- | --- | --- | --- | --- | --- | --- | --- | --- | --- | --- |
| −3.5 | 20.717 | 2.17 | 0.957 | 0.28 | 5.414 | 33.59 | −18.91 | −149.80 | −320.30 | yes |
| −2.0 | 21.039 | 0.69 | 0.524 | 0.27 | 5.324 | 33.02 | −20.48 | −152.80 | −324.76 | yes |
| −1.0 | 21.253 | 0.17 | 0.254 | 0.27 | 5.267 | 32.67 | −21.48 | −154.72 | −327.61 | yes |
| 0.0 | 21.468 | 0.00 | 0.000 | 0.27 | 5.210 | 32.32 | −22.50 | −156.69 | −330.54 | yes |
| 1.0 | 21.683 | 0.16 | −0.239 | 0.26 | 5.154 | 31.97 | −23.56 | −158.73 | −333.58 | yes |
| 2.0 | 21.897 | 0.63 | −0.464 | 0.25 | 5.103 | 31.66 | −24.52 | −160.56 | −336.30 | yes |
| 3.5 | 22.219 | 1.89 | −0.776 | 0.24 | 5.026 | 31.18 | −26.02 | −163.46 | −340.62 | yes |
| 5.0 | 22.541 | 3.72 | −1.029 | 0.22 | 4.950 | 30.71 | −27.65 | −166.62 | −345.34 | yes |
| 7.0 | 22.971 | 6.61 | −1.235 | 0.20 | 4.885 | 30.30 | −28.75 | −168.73 | −348.48 | no |
| 9.5 | 23.507 | 11.50 | −1.678 | 0.24 | 4.753 | 29.48 | −31.37 | −173.79 | −356.01 | no |

Modes that are imaginary or under 0.1 THz are left out of the sums, and take their entropy with them. So the fit uses the longest run of volumes round the static one in which a real lowest mode keeps a third of its frequency, the share that is left out changes by under 0.05%, the cell relaxed, and the results lie on smooth curves.

The static energy is fitted by a third-order Birch–Murnaghan curve, which gives the calculated pressures within 0.03 GPa, and the phonons' free energy by a parabola, which misses it at 300 K by at most 0.060 meV per atom. Their sum F is least at the equilibrium volume. There B = V·∂²F/∂V², α = (∂s/∂V)/B with s the entropy, and Cp = Cv + T·V·B·α².

| T (K) | Volume (Å³/atom) | B (GPa) | α volume (10⁻⁶/K) | The same to first order | Cp (J/(K mol of atoms)) |
| --- | --- | --- | --- | --- | --- |
| 0 | 21.6929 | 23.9 | 0.0 | 0.0 | 0.000 |
| 50 | 21.7116 | 23.7 | 42.3 | 38.9 | 7.661 |
| 75 | 21.7399 | 23.4 | 61.0 | 56.5 | 12.321 |
| 100 | 21.7768 | 23.1 | 74.0 | 68.1 | 15.770 |
| 125 | 21.8197 | 22.8 | 83.3 | 76.0 | 18.224 |
| 150 | 21.8671 | 22.5 | 90.3 | 81.3 | 19.974 |
| 200 | 21.9721 | 21.8 | 100.3 | 87.8 | 22.203 |
| 250 | 22.0866 | 21.1 | 107.6 | 91.3 | 23.530 |
| 300 | 22.2097 | 20.4 | 113.9 | 93.3 | 24.426 |
| 350 | 22.3398 | 19.7 | 119.8 | 94.6 | 25.102 |
| 400 | 22.4771 | 18.9 | 125.7 | 95.5 | 25.666 |

By 450 K the least free energy has left the volumes in the fit, and no value is given.

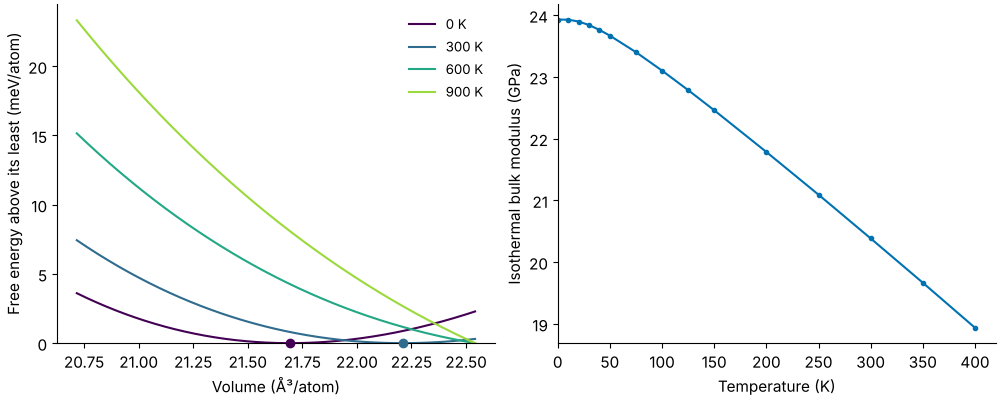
The fitted quasi-harmonic free energy of S8 against volume, each curve measured from its own lowest value, with a dot on each minimum that lies inside the range (left). The bulk modulus is the curvature at the minimum (right).

#### Error bars

The first-order calculation was repeated with a supercell of 112 atoms, a mesh of 8×6×4 and strains of ±1.0%. Its lowest mode is 0.38 THz. At 300 K the two runs give the following.

| Run | α along a (10⁻⁶/K) | along b | along c | α volume | γ = αBV/Cv | Static B (GPa) | Cp (J/(K mol of atoms)) | Entropy (J/(K mol of atoms)) |
| --- | --- | --- | --- | --- | --- | --- | --- | --- |
| Main | 21.87 | 50.39 | 24.53 | 93.31 | 1.28 | 24.65 | 24.11 | 33.95 |
| Repeated | 20.92 | 48.27 | 23.81 | 91.17 | 1.25 | 24.63 | 24.07 | 34.00 |

The fit over volume was repeated without an outer volume.

| Fit | B (GPa) | α volume (10⁻⁶/K) |
| --- | --- | --- |
| All volumes | 20.38 | 113.92 |
| Without the smallest | 19.84 | 117.93 |
| Without the largest | 21.58 | 103.34 |

| Value | Source | Arithmetic | Change |
| --- | --- | --- | --- |
| Volume expansion, first order (10⁻⁶/K) | supercell, mesh and strain | 91.17 − 93.31 | −2.14 |
| Volume expansion, first order (10⁻⁶/K) | the two theories | 113.92 − 93.31 | 20.61 |
| Volume expansion, quasi-harmonic over volume (10⁻⁶/K) | the two theories | 93.31 − 113.92 | −20.61 |
| Volume expansion, quasi-harmonic over volume (10⁻⁶/K) | the fit's range | 103.34 − 113.92 | −10.58 |
| Grüneisen parameter, αBV/Cv | supercell, mesh and strain | 1.25 − 1.28 | −0.03 |
| Grüneisen parameter, αBV/Cv | the two theories | 20.61 × 0.0137, which is BV/Cv in 10⁶ K | 0.28 |
| Cp (J/(K mol of atoms)) | supercell, mesh and strain | 24.07 − 24.11 | −0.04 |
| Cp (J/(K mol of atoms)) | the expansion's bar | 2 × 20.72/93.31 × 0.85, which is Cp − Cv | 0.38 |
| Vibrational entropy (J/(K mol of atoms)) | supercell, mesh and strain | 34.00 − 33.95 | 0.05 |
| Static bulk modulus (GPa) | supercell, mesh and strain | 24.63 − 24.65 | −0.02 |
| Bulk modulus, quasi-harmonic over volume (GPa) | the fit's range | 21.58 − 20.38 | 1.20 |

A value's bar is the root of the sum of the squares of its changes, and at least one in the last place that is printed.

### The polymorph's values

| At 300 K | Value | Error bar | The bar covers |
| --- | --- | --- | --- |
| Volume expansion, first order (10⁻⁶/K) | 93.3 | ±20.7 | supercell, mesh and strain; the two theories |
| Volume expansion, quasi-harmonic over volume (10⁻⁶/K) | 113.9 | ±23.2 | the two theories; the fit's range |
| Grüneisen parameter, αBV/Cv | 1.28 | ±0.28 | supercell, mesh and strain; the two theories |
| Cp (J/(K mol of atoms)) | 24.11 | ±0.38 | supercell, mesh and strain; the expansion's bar |
| Vibrational entropy (J/(K mol of atoms)) | 33.95 | ±0.05 | supercell, mesh and strain |
| Static bulk modulus (GPa) | 24.6 | ±0.1 | supercell, mesh and strain |
| Bulk modulus, quasi-harmonic over volume (GPa) | 20.4 | ±1.2 | the fit's range |
| Cp (J/(g K)) | 0.668 | ±0.011 | supercell, mesh and strain; the expansion's bar |
| Debye temperature of the hot limit, from the mean square frequency (K) | 362 | not calculated | nothing |

The linear expansion of S8 at 300 K, to first order and in 10⁻⁶/K, is:

| Run | Along a | Along b | Along c | Least principal value | Middle | Greatest |
| --- | --- | --- | --- | --- | --- | --- |
| Main | 21.9 | 50.4 | 24.5 | 16.5 | 26.4 | 50.4 |
| Repeated with other settings | 20.9 | 48.3 | 23.8 | 18.5 | 24.4 | 48.3 |

As a test, six supercells were drawn from the harmonic phonons' own distribution of displacements, with zero-point motion. This is the rms force that the harmonic constants miss in them, as a share of the whole, at the first of 100, 300 and 600 K where it passes 40%. A large share need not shift an element's mean frequency much.

| T (K) | All atoms of S8 | O | Na | Sb |
| --- | --- | --- | --- | --- |
| 600 | 46% | 49% | 45% | 44% |

No bar covers anharmonicity beyond the quasi-harmonic level or the functional's error. In S8 46% of the rms force at 600 K isn't harmonic, so its values at that temperature and above are rough. No separate long-range electric term is added to the phonons, so the splitting of longitudinal from transverse optical modes is missing at Γ and rough near it. Values above room temperature assume that the phase survives.

The route over volume fits a parabola to the phonons' free energy and entropy. On the same volumes, other polynomials give:

| T (K) | Fit | Volume expansion (10⁻⁶/K) | Bulk modulus (GPa) |
| --- | --- | --- | --- |
| 300 | Parabola, as above | 113.9 | 20.4 |
| 300 | Cubic | 127.3 | 18.5 |
| 300 | Quartic | 140.4 | 16.6 |

So these quasi-harmonic values hang on the fit's order, which no bar covers. The higher orders also follow the noise more, so they don't replace the parabola's.

## Thermal conductivity of the lattice of polymorph S8

The phonons here are calculated in the learned interatomic potential that was used for the structure search.

Phonons carry heat in two ways. Each mode travels as a particle until it is scattered, which gives κ = Σ c·v·v·τ/V from its heat capacity c, group velocity v and lifetime τ. Where branches lie closer together than their widths, heat also passes between them like a wave. That second part, the coherence, comes from the terms of the Green–Kubo formula that join two different branches at one wave vector, each weighted by a Lorentzian of their difference in frequency with the sum of their widths. It is negligible in simple crystals, but its share grows with temperature, and it can dominate in large or soft cells. Both need the modes' widths, and so the cubic part of the energy.

### Polymorph S8

The structure (28 atoms in the primitive cell) is at rest in the potential, and its harmonic constants come from a supercell of 280 atoms.

#### How anharmonic it is

Six supercells were drawn at each temperature from the harmonic phonons' own distribution of displacements, with zero-point motion and without modes under 0.3 THz. The measure is the rms of the force that the harmonic constants miss, over the rms of the whole force. Perturbation theory is taken here to be rough where that passes 0.4.

| T (K) | All atoms | O | Na | Sb |
| --- | --- | --- | --- | --- |
| 100 | 0.238 | 0.241 | 0.243 | 0.194 |
| 300 | 0.348 | 0.389 | 0.338 | 0.311 |
| 600 | 0.461 | 0.494 | 0.451 | 0.439 |

#### Third-order force constants

Each atom of the primitive cell was moved by ±0.03 Å along each axis, together with each atom within 6.00 Å of it, in a supercell of 112 atoms. That took 43,488 supercells. From the force F on a third atom, Φ = −[F(+,+) − F(+,−) − F(−,+) + F(−,−)]/(4h²), where h is the step. The constants were kept for the 26,572 ordered sets of three atoms, the first in the primitive cell, that all lie within that range of one another. They should not depend on the order of the three, and averaging over the orders changed them by 2.50%. They should also sum to zero over any one atom, since moving the whole crystal costs nothing. The cut-off breaks that rule slightly, and restoring it changed them by 1.15%.

#### Widths

A mode decays into two others, or merges with one, at a rate given by the golden rule, and its width is that rate over 2π. The sum runs over a mesh of 192 wave vectors, of which 70 are distinct, with tetrahedra for the conservation of energy. Natural isotopes add a width that doesn't depend on temperature. Widths here are full widths in THz, and a lifetime is τ = 1/(2π × width). These are the optical modes at Γ. The rule fails for a mode that is wider than its frequency, and overstates the isotopes' width in a flat branch. No separate long-range electric term is added to the phonons, so the splitting of longitudinal from transverse optical modes is missing at Γ and rough near it.

| Mode | THz | Width at 100 K | 300 K | 600 K | From isotopes | Lifetime at 300 K (ps) |
| --- | --- | --- | --- | --- | --- | --- |
| 4 | 1.42 | 0.0430 | 0.1509 | 0.3067 | 0.0000 | 1.06 |
| 5 | 1.57 | 0.0144 | 0.0548 | 0.1126 | 0.0001 | 2.90 |
| 6 | 1.82 | 0.0441 | 0.1602 | 0.3269 | 0.0002 | 0.993 |
| 7 | 1.95 | 0.0170 | 0.0636 | 0.1302 | 0.0002 | 2.49 |
| 8 | 1.96 | 0.0203 | 0.0780 | 0.1604 | 0.0001 | 2.04 |
| 9 | 1.98 | 0.0128 | 0.0460 | 0.0939 | 0.0001 | 3.45 |
| 10 | 2.00 | 0.0240 | 0.0892 | 0.1827 | 0.0000 | 1.78 |
| 11 | 2.07 | 0.0118 | 0.0431 | 0.0881 | 0.0001 | 3.68 |
| 12 | 2.25 | 0.0279 | 0.1068 | 0.2193 | 0.0001 | 1.49 |
| 13 | 2.28 | 0.0226 | 0.0820 | 0.1673 | 0.0001 | 1.94 |
| 14 | 2.34 | 0.0354 | 0.1320 | 0.2703 | 0.0001 | 1.21 |
| 15 | 2.37 | 0.0188 | 0.0707 | 0.1448 | 0.0003 | 2.24 |
| 16 | 2.43 | 0.0265 | 0.0960 | 0.1959 | 0.0001 | 1.66 |
| 17 | 2.67 | 0.0244 | 0.0922 | 0.1892 | 0.0001 | 1.72 |
| 18 | 2.72 | 0.0257 | 0.0894 | 0.1818 | 0.0006 | 1.77 |
| 19 | 2.83 | 0.0477 | 0.1621 | 0.3288 | 0.0001 | 0.981 |
| 20 | 2.90 | 0.0321 | 0.1120 | 0.2279 | 0.0002 | 1.42 |
| 21 | 2.99 | 0.0423 | 0.1498 | 0.3057 | 0.0001 | 1.06 |
| 22 | 3.00 | 0.0357 | 0.1276 | 0.2608 | 0.0000 | 1.25 |
| 23 | 3.07 | 0.0723 | 0.2439 | 0.4946 | 0.0000 | 0.652 |
| 24 | 3.11 | 0.0489 | 0.2318 | 0.4904 | 0.0000 | 0.686 |
| 25 | 3.16 | 0.0864 | 0.2735 | 0.5513 | 0.0001 | 0.582 |
| 26 | 3.18 | 0.0787 | 0.2578 | 0.5221 | 0.0001 | 0.617 |
| 27 | 3.36 | 0.0595 | 0.2303 | 0.4747 | 0.0000 | 0.691 |
| 28 | 3.38 | 0.0484 | 0.1808 | 0.3714 | 0.0001 | 0.880 |
| 29 | 3.59 | 0.0536 | 0.1894 | 0.3867 | 0.0000 | 0.840 |
| 30 | 3.60 | 0.0471 | 0.1780 | 0.3658 | 0.0000 | 0.894 |
| 31 | 3.72 | 0.0559 | 0.2232 | 0.4624 | 0.0000 | 0.713 |
| 32 | 3.75 | 0.0391 | 0.1542 | 0.3188 | 0.0000 | 1.03 |
| 33 | 4.01 | 0.0748 | 0.3274 | 0.6854 | 0.0000 | 0.486 |
| 34 | 4.05 | 0.0680 | 0.2247 | 0.4554 | 0.0000 | 0.708 |
| 35 | 4.11 | 0.0773 | 0.3609 | 0.7606 | 0.0000 | 0.441 |
| 36 | 4.17 | 0.0542 | 0.2032 | 0.4185 | 0.0000 | 0.783 |
| 37 | 4.21 | 0.0919 | 0.3999 | 0.8370 | 0.0000 | 0.398 |
| 38 | 4.34 | 0.1045 | 0.4356 | 0.9082 | 0.0000 | 0.365 |
| 39 | 4.34 | 0.0823 | 0.3757 | 0.7909 | 0.0000 | 0.424 |
| 40 | 4.38 | 0.0724 | 0.2599 | 0.5329 | 0.0000 | 0.612 |
| 41 | 4.52 | 0.0790 | 0.2707 | 0.5522 | 0.0000 | 0.588 |
| 42 | 4.62 | 0.0966 | 0.3160 | 0.6392 | 0.0000 | 0.504 |
| 43 | 4.73 | 0.0949 | 0.3119 | 0.6319 | 0.0000 | 0.510 |
| 44 | 4.92 | 0.0877 | 0.3825 | 0.8002 | 0.0000 | 0.416 |
| 45 | 5.22 | 0.0771 | 0.2284 | 0.4576 | 0.0000 | 0.697 |
| 46 | 5.28 | 0.0836 | 0.2496 | 0.5003 | 0.0000 | 0.638 |
| 47 | 5.29 | 0.0908 | 0.3483 | 0.7202 | 0.0000 | 0.457 |
| 48 | 5.31 | 0.0697 | 0.2247 | 0.4553 | 0.0000 | 0.708 |
| 49 | 5.55 | 0.0945 | 0.2776 | 0.5556 | 0.0000 | 0.573 |
| 50 | 5.66 | 0.0718 | 0.2332 | 0.4731 | 0.0000 | 0.682 |
| 51 | 5.97 | 0.1192 | 0.3788 | 0.7670 | 0.0000 | 0.420 |
| 52 | 5.98 | 0.0720 | 0.2145 | 0.4304 | 0.0000 | 0.742 |
| 53 | 6.08 | 0.0800 | 0.2449 | 0.4934 | 0.0000 | 0.650 |
| 54 | 6.14 | 0.1576 | 0.4902 | 0.9894 | 0.0000 | 0.325 |
| 55 | 6.19 | 0.1033 | 0.3144 | 0.6331 | 0.0000 | 0.506 |
| 56 | 6.23 | 0.0762 | 0.2364 | 0.4773 | 0.0000 | 0.673 |
| 57 | 6.28 | 0.0925 | 0.2575 | 0.5122 | 0.0000 | 0.618 |
| 58 | 6.29 | 0.0917 | 0.3099 | 0.6327 | 0.0000 | 0.514 |
| 59 | 6.32 | 0.1078 | 0.3105 | 0.6210 | 0.0000 | 0.512 |
| 60 | 6.50 | 0.1157 | 0.3495 | 0.7032 | 0.0000 | 0.455 |
| 61 | 6.58 | 0.1216 | 0.3242 | 0.6411 | 0.0000 | 0.491 |
| 62 | 6.72 | 0.0997 | 0.2806 | 0.5592 | 0.0000 | 0.567 |
| 63 | 6.78 | 0.0968 | 0.2555 | 0.5046 | 0.0000 | 0.623 |
| 64 | 6.88 | 0.1089 | 0.3120 | 0.6235 | 0.0000 | 0.510 |
| 65 | 7.17 | 0.0914 | 0.2690 | 0.5395 | 0.0000 | 0.592 |
| 66 | 7.18 | 0.0869 | 0.2672 | 0.5388 | 0.0000 | 0.596 |
| 67 | 7.23 | 0.0490 | 0.1480 | 0.2978 | 0.0000 | 1.08 |
| 68 | 7.42 | 0.1559 | 0.4183 | 0.8284 | 0.0000 | 0.381 |
| 69 | 7.49 | 0.0561 | 0.1753 | 0.3543 | 0.0000 | 0.908 |
| 70 | 7.76 | 0.1383 | 0.3646 | 0.7203 | 0.0001 | 0.436 |
| 71 | 8.08 | 0.2186 | 0.5415 | 1.0606 | 0.0000 | 0.294 |
| 72 | 8.22 | 0.1617 | 0.4040 | 0.7922 | 0.0000 | 0.394 |
| 73 | 8.76 | 0.5719 | 1.3692 | 2.6695 | 0.0029 | 0.116 |
| 74 | 8.81 | 0.5632 | 1.3404 | 2.6112 | 0.0025 | 0.119 |
| 75 | 9.13 | 0.5927 | 1.3865 | 2.6940 | 0.0030 | 0.115 |
| 76 | 9.31 | 0.5572 | 1.2942 | 2.5120 | 0.0037 | 0.123 |
| 77 | 9.76 | 0.2259 | 0.5384 | 1.0485 | 0.0000 | 0.296 |
| 78 | 9.96 | 0.2334 | 0.5345 | 1.0346 | 0.0078 | 0.293 |
| 79 | 10.27 | 0.2383 | 0.5369 | 1.0366 | 0.0042 | 0.294 |
| 80 | 10.39 | 0.2058 | 0.4574 | 0.8816 | 0.0035 | 0.345 |
| 81 | 10.47 | 0.1934 | 0.4300 | 0.8286 | 0.0055 | 0.365 |
| 82 | 10.57 | 0.1510 | 0.3339 | 0.6429 | 0.0071 | 0.467 |
| 83 | 10.59 | 0.2231 | 0.4932 | 0.9495 | 0.0073 | 0.318 |
| 84 | 11.35 | 0.2029 | 0.4500 | 0.8658 | 0.0006 | 0.353 |

Over the whole mesh at 300 K, with the branches numbered by frequency and the means weighted by heat capacity:

| Branch | Mean THz | Heat capacity (kJ/(m³ K)) | Mean speed (km/s) | Mean width (THz) | Particle conductivity (mW/(m K)) |
| --- | --- | --- | --- | --- | --- |
| 1 | 1.13 | 22.8 | 1.262 | 0.0626 | 114.5 |
| 2 | 1.24 | 22.8 | 1.254 | 0.0631 | 122.7 |
| 3 | 1.44 | 22.7 | 1.067 | 0.0770 | 112.5 |
| 4 | 1.58 | 22.8 | 0.707 | 0.0792 | 15.4 |
| 5 | 1.72 | 22.8 | 0.597 | 0.0793 | 14.3 |
| 6 | 1.79 | 22.8 | 0.544 | 0.0873 | 7.9 |
| 7 | 1.91 | 22.8 | 0.676 | 0.0770 | 11.3 |
| 8 | 1.98 | 22.8 | 0.573 | 0.0765 | 7.6 |
| 9 | 2.06 | 22.8 | 0.566 | 0.0843 | 6.0 |
| 10 | 2.14 | 22.7 | 0.575 | 0.0794 | 6.4 |
| 11 | 2.23 | 22.7 | 0.613 | 0.0741 | 7.4 |
| 12 | 2.29 | 22.7 | 0.546 | 0.0789 | 6.1 |
| 13 | 2.39 | 22.7 | 0.615 | 0.0879 | 6.6 |
| 14 | 2.44 | 22.7 | 0.575 | 0.0868 | 5.9 |
| 15 | 2.51 | 22.7 | 0.459 | 0.0927 | 3.6 |
| 16 | 2.58 | 22.6 | 0.494 | 0.0930 | 5.1 |
| 17 | 2.67 | 22.6 | 0.465 | 0.1062 | 3.4 |
| 18 | 2.74 | 22.6 | 0.526 | 0.1123 | 3.7 |
| 19 | 2.86 | 22.6 | 0.604 | 0.1451 | 4.0 |
| 20 | 2.91 | 22.6 | 0.643 | 0.1445 | 4.4 |
| 21 | 3.03 | 22.5 | 0.715 | 0.1527 | 6.1 |
| 22 | 3.10 | 22.5 | 0.529 | 0.1538 | 3.0 |
| 23 | 3.21 | 22.5 | 0.485 | 0.1666 | 2.5 |
| 24 | 3.27 | 22.5 | 0.500 | 0.1841 | 2.2 |
| 25 | 3.35 | 22.4 | 0.494 | 0.1851 | 2.1 |
| 26 | 3.41 | 22.4 | 0.559 | 0.1839 | 2.6 |
| 27 | 3.49 | 22.4 | 0.546 | 0.1805 | 2.5 |
| 28 | 3.56 | 22.4 | 0.497 | 0.1949 | 1.9 |
| 29 | 3.67 | 22.3 | 0.489 | 0.2024 | 1.8 |
| 30 | 3.72 | 22.3 | 0.384 | 0.2002 | 1.1 |
| 31 | 3.79 | 22.3 | 0.402 | 0.2171 | 1.1 |
| 32 | 3.85 | 22.3 | 0.398 | 0.2287 | 1.1 |
| 33 | 3.93 | 22.2 | 0.454 | 0.2407 | 1.3 |
| 34 | 3.98 | 22.2 | 0.486 | 0.2432 | 1.4 |
| 35 | 4.08 | 22.2 | 0.473 | 0.2663 | 1.2 |
| 36 | 4.15 | 22.1 | 0.547 | 0.2574 | 2.0 |
| 37 | 4.29 | 22.1 | 0.533 | 0.2916 | 1.7 |
| 38 | 4.35 | 22.1 | 0.526 | 0.3026 | 1.6 |
| 39 | 4.44 | 22.0 | 0.518 | 0.3177 | 1.2 |
| 40 | 4.50 | 22.0 | 0.513 | 0.3197 | 1.3 |
| 41 | 4.64 | 21.9 | 0.462 | 0.3257 | 1.0 |
| 42 | 4.73 | 21.9 | 0.520 | 0.2935 | 1.3 |
| 43 | 4.82 | 21.9 | 0.464 | 0.2979 | 1.1 |
| 44 | 4.91 | 21.8 | 0.502 | 0.3215 | 1.2 |
| 45 | 5.08 | 21.7 | 0.679 | 0.3588 | 1.9 |
| 46 | 5.15 | 21.7 | 0.637 | 0.3590 | 1.8 |
| 47 | 5.25 | 21.7 | 0.610 | 0.3513 | 1.6 |
| 48 | 5.32 | 21.6 | 0.519 | 0.3419 | 1.2 |
| 49 | 5.63 | 21.5 | 0.426 | 0.2977 | 0.9 |
| 50 | 5.73 | 21.4 | 0.473 | 0.2815 | 1.2 |
| 51 | 5.85 | 21.4 | 0.468 | 0.3016 | 1.1 |
| 52 | 5.91 | 21.3 | 0.483 | 0.2984 | 1.2 |
| 53 | 6.03 | 21.3 | 0.303 | 0.2835 | 0.5 |
| 54 | 6.10 | 21.2 | 0.318 | 0.3064 | 0.5 |
| 55 | 6.17 | 21.2 | 0.340 | 0.3224 | 0.5 |
| 56 | 6.24 | 21.2 | 0.443 | 0.3505 | 0.8 |
| 57 | 6.33 | 21.1 | 0.467 | 0.3500 | 0.9 |
| 58 | 6.39 | 21.1 | 0.433 | 0.3256 | 0.8 |
| 59 | 6.48 | 21.0 | 0.431 | 0.3042 | 0.8 |
| 60 | 6.56 | 21.0 | 0.567 | 0.3128 | 1.5 |
| 61 | 6.66 | 20.9 | 0.400 | 0.2906 | 0.8 |
| 62 | 6.71 | 20.9 | 0.422 | 0.2909 | 0.8 |
| 63 | 6.79 | 20.8 | 0.332 | 0.2696 | 0.5 |
| 64 | 6.88 | 20.8 | 0.454 | 0.2764 | 1.0 |
| 65 | 7.02 | 20.7 | 0.528 | 0.2572 | 1.6 |
| 66 | 7.06 | 20.7 | 0.465 | 0.2339 | 1.4 |
| 67 | 7.12 | 20.6 | 0.545 | 0.2225 | 1.9 |
| 68 | 7.20 | 20.6 | 0.564 | 0.2110 | 2.4 |
| 69 | 7.55 | 20.4 | 0.317 | 0.3641 | 0.4 |
| 70 | 7.66 | 20.3 | 0.425 | 0.3715 | 0.6 |
| 71 | 7.84 | 20.2 | 0.561 | 0.4452 | 1.0 |
| 72 | 7.94 | 20.1 | 0.614 | 0.4863 | 1.0 |
| 73 | 8.90 | 19.5 | 0.424 | 1.3131 | 0.2 |
| 74 | 9.00 | 19.4 | 0.623 | 1.2756 | 0.4 |
| 75 | 9.23 | 19.2 | 0.454 | 1.2344 | 0.2 |
| 76 | 9.39 | 19.1 | 0.525 | 1.1118 | 0.3 |
| 77 | 9.87 | 18.7 | 0.288 | 0.5113 | 0.2 |
| 78 | 9.94 | 18.7 | 0.315 | 0.5383 | 0.2 |
| 79 | 10.25 | 18.4 | 0.555 | 0.5194 | 0.8 |
| 80 | 10.36 | 18.4 | 0.686 | 0.4959 | 1.4 |
| 81 | 10.56 | 18.2 | 0.461 | 0.4620 | 0.6 |
| 82 | 10.67 | 18.1 | 0.703 | 0.4724 | 1.2 |
| 83 | 10.88 | 18.0 | 0.855 | 0.4562 | 1.9 |
| 84 | 11.09 | 17.8 | 1.124 | 0.4952 | 3.1 |

The heat capacity comes to 1.80 MJ/(m³ K), and the last column to 0.554 W/(m K). The mean mode moves at 0.54 km/s and has a width of 0.29 THz, against a mean spacing between branches of 11.60/84 = 0.14 THz. Weighted by the particle conductivity, the median speed is 2.00 km/s, the median lifetime 5.4 ps and the median mean free path 12 nm.

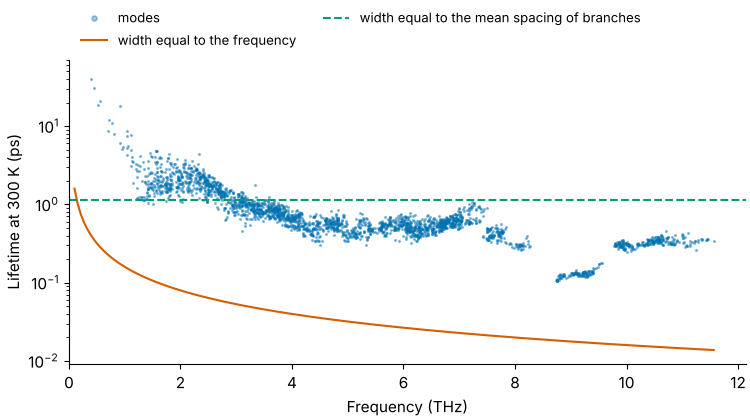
The lifetimes at 300 K of 2,500 modes of S8, picked at random from the mesh's distinct wave vectors. Modes below the dashed line overlap their neighbours, as do some above it where branches crowd. Below the solid line a mode would hardly oscillate, and none of those drawn lies there.

#### The conductivity

Conductivities are in W/(m K). x, y and z are the Cartesian axes in which the conventional cell's unit vectors are a = (1.000, 0.000, 0.000), b = (0.000, 1.000, 0.000), c = (−0.367, 0.000, 0.930).

| T (K) | xx | yy | zz | yz | xz | xy | Mean as particles | Mean between branches | Mean in total | Width ÷ frequency, capped at 100%, mean by heat capacity |
| --- | --- | --- | --- | --- | --- | --- | --- | --- | --- | --- |
| 50 | 5.157 | 3.855 | 5.968 | 0.000 | −0.481 | 0.000 | 4.893 | 0.100 | 4.993 | 0.5% |
| 100 | 2.014 | 1.809 | 2.437 | 0.000 | −0.234 | 0.000 | 1.855 | 0.232 | 2.086 | 1.6% |
| 150 | 1.358 | 1.316 | 1.667 | 0.000 | −0.163 | 0.000 | 1.156 | 0.291 | 1.447 | 2.6% |
| 200 | 1.079 | 1.086 | 1.334 | 0.000 | −0.129 | 0.000 | 0.846 | 0.320 | 1.166 | 3.5% |
| 300 | 0.825 | 0.859 | 1.022 | 0.000 | −0.092 | 0.000 | 0.554 | 0.348 | 0.902 | 5.4% |
| 400 | 0.705 | 0.744 | 0.871 | 0.000 | −0.073 | 0.000 | 0.413 | 0.360 | 0.773 | 7.3% |
| 500 | 0.634 | 0.673 | 0.779 | 0.000 | −0.061 | 0.000 | 0.330 | 0.366 | 0.695 | 9.2% |
| 600 | 0.587 | 0.623 | 0.717 | 0.000 | −0.052 | 0.000 | 0.274 | 0.368 | 0.642 | 11.0% |
| 750 | 0.540 | 0.571 | 0.652 | 0.000 | −0.043 | 0.000 | 0.219 | 0.368 | 0.587 | 13.8% |
| 900 | 0.507 | 0.533 | 0.606 | 0.000 | −0.036 | 0.000 | 0.183 | 0.366 | 0.549 | 16.6% |

At 300 K the principal values are 0.788, 0.859 and 1.06, and the terms between branches give 39% of the mean. From 300 to 600 K the mean goes as T to the power −0.49, where particles with a classical heat capacity would give −1. The value at 50 K hangs on few modes, and is the least sure.

With the heat capacity C, the mean conductivity gives the diffusivity κ/C, which sets how fast a change of temperature spreads, and the effusivity √(κC), which sets how much heat a surface takes up.

| T (K) | κ (W/(m K)) | C (MJ/(m³ K)) | Diffusivity (mm²/s) | Effusivity (W √s/(m² K)) |
| --- | --- | --- | --- | --- |
| 100 | 2.09 | 1.19 | 1.75 | 1580 |
| 300 | 0.902 | 1.80 | 0.501 | 1270 |
| 600 | 0.642 | 1.89 | 0.339 | 1100 |

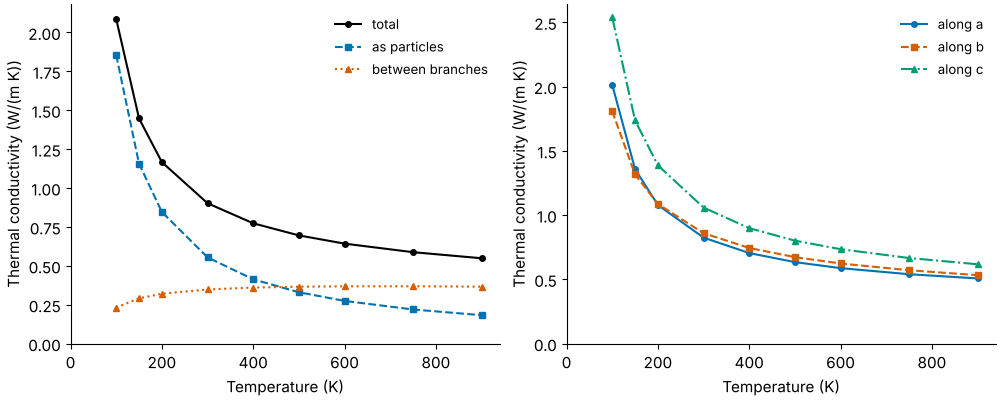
The lattice's thermal conductivity of S8, from the first run (on a mesh, with Lorentzian lines), as the mean over directions with its two parts (left), and in total along the conventional cell's axes (right).

#### Which phonons carry it

| Frequency (THz) | Particle conductivity at 300 K (mW/(m K)) |
| --- | --- |
| 0.00 to 0.58 | 56.9 |
| 0.58 to 1.16 | 238.4 |
| 1.16 to 1.74 | 83.7 |
| 1.74 to 2.32 | 52.5 |
| 2.32 to 2.91 | 35.9 |
| 2.91 to 3.49 | 21.2 |
| 3.49 to 4.07 | 11.4 |
| 4.07 to 4.65 | 9.2 |
| 4.65 to 5.23 | 7.8 |
| 5.23 to 5.81 | 5.1 |
| 5.81 to 6.39 | 5.4 |
| 6.39 to 6.97 | 6.5 |
| 6.97 to 7.55 | 6.9 |
| 7.55 to 8.14 | 2.7 |
| 8.14 to 8.72 | 0.0 |
| 8.72 to 9.30 | 0.8 |
| 9.30 to 9.88 | 0.4 |
| 9.88 to 10.46 | 2.5 |
| 10.46 to 11.04 | 5.1 |
| 11.04 to 11.62 | 1.8 |

| Mean free path up to (nm) | Share of the particle conductivity |
| --- | --- |
| 0.12 | 0.3% |
| 0.24 | 1.9% |
| 0.48 | 8.2% |
| 0.96 | 16.8% |
| 1.9 | 28.0% |
| 3.9 | 35.7% |
| 7.7 | 41.7% |
| 15 | 55.4% |
| 31 | 74.4% |
| 62 | 88.1% |

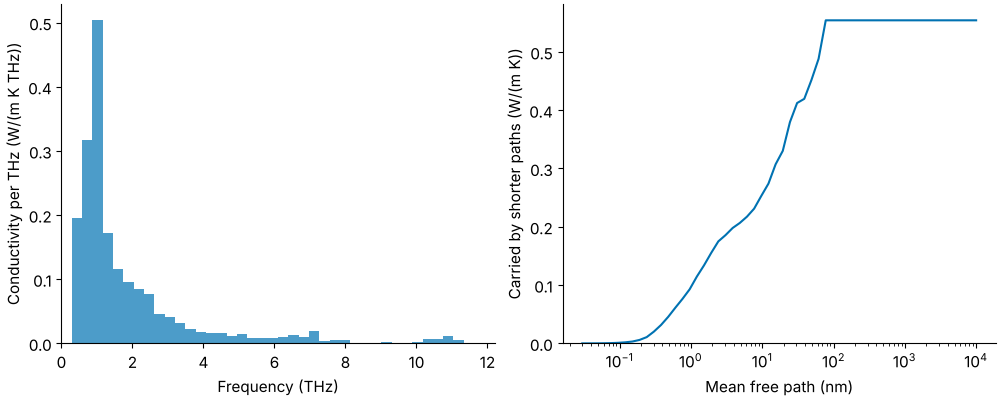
Which phonons of S8 carry the particle part of the conductivity at 300 K, by frequency (left) and accumulated over mean free path (right). Half of it comes from under 1.1 THz, and half from paths shorter than 12 nm.

Walls a distance L apart add a rate of about v/L to each mode. This is the mean conductivity with them, taking the terms between branches as unchanged, beside that of an isotopically pure crystal.

| T (K) | Large crystal | L = 10 nm | L = 30 nm | L = 100 nm | L = 1,000 nm | No isotopes |
| --- | --- | --- | --- | --- | --- | --- |
| 100 | 2.09 | 0.780 | 1.07 | 1.43 | 1.95 | 2.09 |
| 300 | 0.902 | 0.636 | 0.730 | 0.819 | 0.891 | 0.902 |
| 600 | 0.642 | 0.543 | 0.586 | 0.619 | 0.640 | 0.643 |

#### Convergence

At 300 K, as means over directions in W/(m K):

| Run | Wave vectors | Range of the constants (Å) | As particles | Between branches | Total |
| --- | --- | --- | --- | --- | --- |
| Main | 192 | 6.00 | 0.554 | 0.348 | 0.902 |
| Coarser mesh | 90 | 6.00 | 0.516 | 0.331 | 0.848 |
| Coarser mesh and shorter range | 90 | 4.92 | 0.527 | 0.331 | 0.858 |

The runs' differences give an error bar on the mean at 300 K. Where the finer mesh gives more, what a mesh misses is taken to go as its spacing.

| Source | Arithmetic | Change (W/(m K)) |
| --- | --- | --- |
| Mesh, carried on to an endless one | (0.902 − 0.848)/(∛(192/90) − 1) | 0.188 |
| Range of the constants | 0.858 − 0.848 | 0.010 |

The root of the sum of their squares is 0.188 W/(m K).

A finite mesh misses the longest sound waves, and relaxation times treat collisions that keep the crystal momentum as if they resisted the flow. Both tend to make the value too low, and leaving out four-phonon scattering and defects makes it too high.

### The polymorph's values

At 300 K the mean is 0.90 ± 0.19 W/(m K). That bar is the mean's alone, and covers the mesh and the range of the third-order constants, but those constants weren't tested against DFT for S8. It doesn't cover the harmonic supercell's size, four-phonon scattering, the shift of frequencies with temperature or defects, which may matter more.

At 300 K S8 conducts 0.825, 0.859 and 1.06 W/(m K) along its conventional axes a, b and c. Half of its particle part comes from mean free paths under 12 nm, and grains of 30 nm would bring the mean down to 0.730 W/(m K).

A screw axis or glide plane pairs bands on the zone's faces. Where the mesh has points there, their heat can be counted as coherence, so that share may be too high and the particle part too low. The total is hardly affected, but the figures for grains and free paths rest on the particle part. In S8 46% of the rms force at 600 K isn't harmonic, so its values at that temperature and above are rough. No separate long-range electric term is added to the phonons, so the splitting of longitudinal from transverse optical modes is missing at Γ and rough near it. The values are for a perfect crystal, and assume that the phase survives at each temperature.

The mesh misses the longest sound waves, which its part of the bar doesn't cover. In other structures that left the conductivity too low as a rule, most of all when cold.

By direction the mesh's error is larger. At 300 K, the run with sampled wave vectors gives 1.02 ± 0.05, 0.891 ± 0.023 and 1.32 ± 0.05 W/(m K) along a, b and c of S8, against 0.825, 0.859 and 1.06.

## Powder patterns and thermal motion of polymorph S8

DFT here is VASP in r²SCAN+rVV10.

The phonons here are calculated in the learned interatomic potential that was used for the structure search.

A powder pattern is how a laboratory would recognise the phase. The lines' places follow from the cell by Bragg's law, λ = 2d sin θ, and their strengths from the structure factor F = Σ f·exp(−2π² g·U·g)·exp(2πi g·r), summed over the atoms. Here g is the reciprocal vector of length 1/d, r an atom's place, U its tensor of mean square displacements, and f its scattering strength. For X-rays f starts at the atomic number and falls with sin θ/λ, and for neutrons it's a fixed length, which doesn't grow with the atomic number. Both come from standard tables for neutral, natural atoms. The wavelength is set to λ = 1.5406 Å (copper Kα₁) throughout.

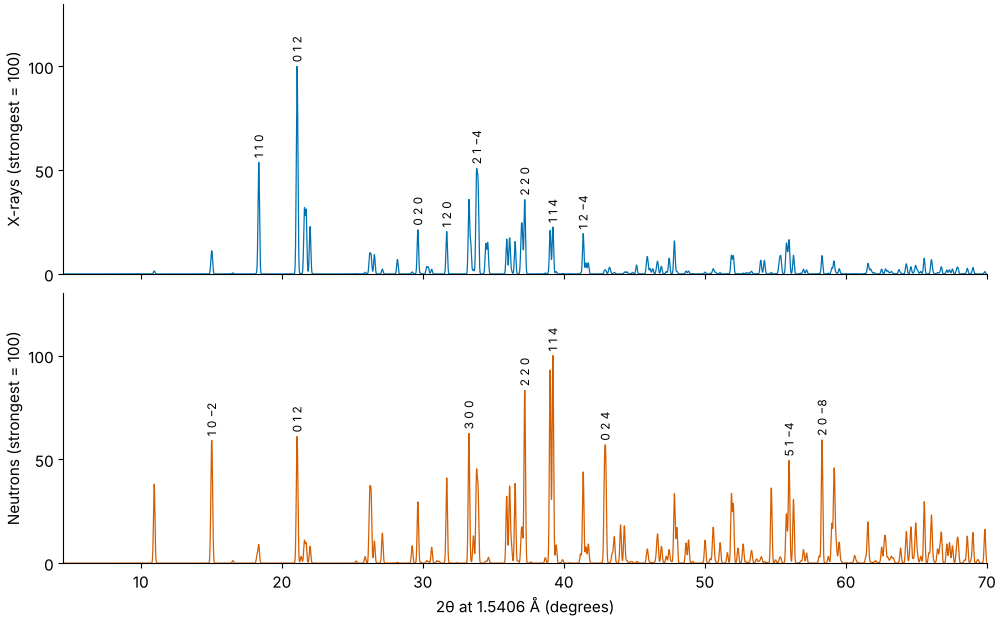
The calculated powder pattern of S8, for X-rays (top) and neutrons (bottom). Lines are given a full width of 0.12°, and some strong peaks are labelled, in the conventional cell of S8, by the reflection that adds the most at their top.

### Polymorph S8

DFT's static cell, in P2_1/c, has a = 8.620, b = 5.925 and c = 12.544 Å, with α = 90.0°, β = 111.5° and γ = 90.0°. The thermal strain comes from the learned potential's phonons in twelve strained cells. To first order it is the elastic compliance times Σ E·γ/V, where E is a mode's energy with its zero-point part, γ its Grüneisen tensor and V the volume. At 300 K that gives 0.77%, 1.61% and 0.84% along a, b and c. The cell then has a = 8.686, b = 6.021 and c = 12.649 Å, with α = 90.0°, β = 111.7° and γ = 90.0°, which is 3.1% larger in volume. The fractional coordinates are left as DFT's.

#### Thermal motion

An atom of mass m has U = Σ E·e·e*/(m·ω²), averaged over the mesh's wave vectors and summed over the branches, where E is a mode's energy with its zero-point part and e the atom's part of its eigenvector. These come from the learned potential's harmonic phonons, on a mesh of 12×8×6. A finite mesh misses a little of the longest waves' motion. At 300 K the distinct sites have the following, in Å², with B = 8π²U for the mean.

| Element and Wyckoff letter | x | y | z | Least U | Middle | Greatest | Mean U | B |
| --- | --- | --- | --- | --- | --- | --- | --- | --- |
| O e | 0.6380 | 0.2174 | 0.7855 | 0.0115 | 0.0125 | 0.0135 | 0.0125 | 0.99 |
| Na e | 0.8462 | 0.2890 | 0.9600 | 0.0151 | 0.0225 | 0.0394 | 0.0256 | 2.03 |
| Na e | 0.1519 | 0.7914 | 0.7802 | 0.0143 | 0.0205 | 0.0469 | 0.0272 | 2.15 |
| Na e | 0.7971 | 0.8753 | 0.8257 | 0.0192 | 0.0226 | 0.0479 | 0.0299 | 2.36 |
| Na e | 0.5127 | 0.0119 | 0.1400 | 0.0147 | 0.0169 | 0.0224 | 0.0180 | 1.42 |
| Na e | 0.5120 | 0.0113 | 0.3660 | 0.0150 | 0.0172 | 0.0235 | 0.0186 | 1.47 |
| Sb e | 0.7988 | 0.7453 | 0.5752 | 0.0107 | 0.0129 | 0.0176 | 0.0137 | 1.08 |

| T (K) | Mean U of O | Mean U of Na | Mean U of Sb |
| --- | --- | --- | --- |
| 0 | 0.0042 | 0.0055 | 0.0019 |
| 100 | 0.0059 | 0.0094 | 0.0049 |
| 200 | 0.0090 | 0.0164 | 0.0093 |
| 300 | 0.0125 | 0.0239 | 0.0137 |
| 400 | 0.0162 | 0.0315 | 0.0183 |
| 600 | 0.0238 | 0.0469 | 0.0273 |
| 900 | 0.0353 | 0.0701 | 0.0409 |

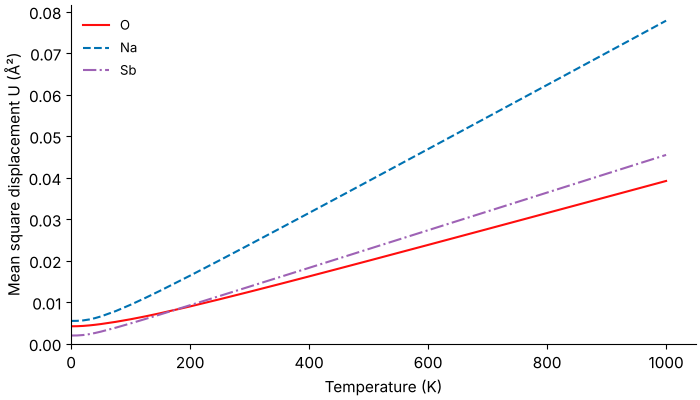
The harmonic mean square displacement along one direction in S8, averaged over directions and over each element's atoms. What remains at 0 K is zero-point motion.

#### The strongest X-ray line, worked through

For 0 1 2, d = 4.2057 Å, so 2θ = 21.11° and sin θ/λ = 0.1189 per Å. Each element's sum is over its atoms in the calculated cell of 28, and holds their phases and thermal factors.

| Element | f (electrons) | Sum, real part | Imaginary part |
| --- | --- | --- | --- |
| O | 6.97 | −1.666 | 0.000 |
| Na | 9.46 | 1.815 | 0.000 |
| Sb | 46.06 | −3.190 | 0.000 |

Adding f times each sum gives |F| = 141.3 electrons. The line's strength is |F|² times the number of equivalent reflections, 4, times the Lorentz and polarisation factor (1 + cos²2θ)/(sin²θ·cos θ) = 56.7. Neutrons have the same form without the factor 1 + cos²2θ.

#### Lines

From 2θ = 3.1° to 70°, 198 distinct reflections reach 1% of the strongest for X-rays or for neutrons. These are the 150 strongest. Reflections that overlap are listed apart.

| h k l | d (Å) | 2θ (°) | Equivalents | X-ray F (electrons) | X-ray strength (strongest = 100) | Neutron F (fm) | Neutron strength (strongest = 100) |
| --- | --- | --- | --- | --- | --- | --- | --- |
| 1 0 0 | 8.0720 | 10.95 | 2 | 16.6 | 2.6 | 16.3 | 38.8 |
| 1 0 −2 | 5.9002 | 15.00 | 2 | 49.1 | 12.2 | 21.6 | 36.6 |
| 0 0 2 | 5.8771 | 15.06 | 2 | 48.7 | 11.9 | 21.1 | 34.8 |
| 1 1 −1 | 4.8574 | 18.25 | 4 | 11.9 | 1.0 | 6.1 | 4.0 |
| 1 1 0 | 4.8262 | 18.37 | 4 | 120.9 | 97.5 | 9.2 | 8.9 |
| 1 1 −2 | 4.2141 | 21.06 | 4 | 139.6 | 97.9 | 20.2 | 33.0 |
| 0 1 2 | 4.2057 | 21.11 | 4 | 141.3 | 100.0 | 20.8 | 34.9 |
| 1 1 1 | 4.1538 | 21.37 | 4 | 8.5 | 0.4 | 6.5 | 3.3 |
| 2 0 −2 | 4.1102 | 21.60 | 2 | 151.6 | 54.8 | 16.7 | 10.8 |
| 1 0 2 | 4.0868 | 21.73 | 2 | 150.5 | 53.4 | 15.9 | 9.6 |
| 2 0 0 | 4.0360 | 22.01 | 2 | 134.2 | 41.4 | 14.9 | 8.3 |
| 1 1 −3 | 3.4358 | 25.91 | 4 | 21.1 | 1.4 | 7.7 | 3.2 |
| 2 1 −2 | 3.3946 | 26.23 | 4 | 70.9 | 16.0 | 24.7 | 32.4 |
| 1 1 2 | 3.3814 | 26.34 | 4 | 68.8 | 14.9 | 24.5 | 31.6 |
| 2 1 0 | 3.3525 | 26.57 | 4 | 74.0 | 16.9 | 14.5 | 10.9 |
| 0 1 3 | 3.2840 | 27.13 | 4 | 37.9 | 4.3 | 17.2 | 14.7 |
| 1 0 −4 | 3.1622 | 28.20 | 2 | 96.3 | 12.6 | 4.2 | 0.4 |
| 2 1 −3 | 3.0515 | 29.24 | 4 | 26.1 | 1.7 | 14.1 | 8.5 |
| 0 2 0 | 3.0105 | 29.65 | 2 | 177.5 | 38.5 | 37.9 | 30.1 |
| 2 0 −4 | 2.9501 | 30.27 | 2 | 71.7 | 6.0 | 7.5 | 1.1 |
| 0 0 4 | 2.9386 | 30.39 | 2 | 70.2 | 5.7 | 6.3 | 0.8 |
| 0 2 1 | 2.9164 | 30.63 | 4 | 42.7 | 4.2 | 14.1 | 7.8 |
| 1 2 0 | 2.8207 | 31.70 | 4 | 131.8 | 36.8 | 33.6 | 41.8 |
| 3 0 0 | 2.6907 | 33.27 | 2 | 258.4 | 63.7 | 61.4 | 63.7 |
| 1 2 −2 | 2.6816 | 33.39 | 4 | 84.0 | 13.4 | 2.8 | 0.3 |
| 0 2 2 | 2.6794 | 33.42 | 4 | 83.9 | 13.3 | 2.2 | 0.2 |
| 1 2 1 | 2.6659 | 33.59 | 4 | 46.3 | 4.0 | 20.1 | 13.4 |
| 2 1 −4 | 2.6492 | 33.81 | 4 | 211.5 | 82.5 | 35.9 | 42.2 |
| 0 1 4 | 2.6408 | 33.92 | 4 | 203.6 | 75.9 | 32.5 | 34.5 |
| 3 1 −2 | 2.5999 | 34.47 | 4 | 120.8 | 25.8 | 5.6 | 1.0 |
| 2 1 2 | 2.5900 | 34.60 | 4 | 122.2 | 26.2 | 4.7 | 0.7 |
| 3 1 −1 | 2.5855 | 34.67 | 4 | 26.4 | 1.2 | 8.8 | 2.4 |
| 3 0 −4 | 2.4962 | 35.95 | 2 | 192.6 | 29.9 | 46.8 | 32.0 |
| 1 0 4 | 2.4822 | 36.16 | 2 | 198.5 | 31.4 | 50.8 | 37.3 |
| 2 2 −1 | 2.4739 | 36.28 | 4 | 42.0 | 2.8 | 18.1 | 9.4 |
| 3 1 0 | 2.4565 | 36.55 | 4 | 134.8 | 28.3 | 37.1 | 39.1 |
| 2 2 −2 | 2.4287 | 36.98 | 4 | 140.6 | 29.9 | 21.0 | 12.3 |
| 1 2 2 | 2.4239 | 37.06 | 4 | 139.6 | 29.4 | 20.2 | 11.3 |
| 2 2 0 | 2.4131 | 37.23 | 4 | 208.1 | 64.7 | 55.6 | 84.8 |
| 1 1 −5 | 2.3253 | 38.69 | 4 | 24.5 | 0.8 | 10.3 | 2.7 |
| 3 1 −4 | 2.3059 | 39.03 | 4 | 168.0 | 38.0 | 61.3 | 94.8 |
| 1 1 4 | 2.2948 | 39.23 | 4 | 174.4 | 40.5 | 63.3 | 100.0 |
| 2 1 −5 | 2.2819 | 39.46 | 4 | 38.9 | 2.0 | 19.1 | 9.0 |
| 0 1 5 | 2.1898 | 41.19 | 4 | 23.5 | 0.7 | 14.0 | 4.5 |
| 1 2 −4 | 2.1804 | 41.38 | 4 | 172.7 | 35.2 | 44.4 | 44.8 |
| 4 0 −2 | 2.1707 | 41.57 | 2 | 128.0 | 9.6 | 26.6 | 8.0 |
| 3 0 2 | 2.1627 | 41.73 | 2 | 126.5 | 9.3 | 26.1 | 7.6 |
| 2 2 −4 | 2.1071 | 42.89 | 4 | 48.9 | 2.6 | 44.3 | 41.8 |
| 0 2 4 | 2.1028 | 42.98 | 4 | 50.2 | 2.7 | 45.6 | 44.2 |
| 2 0 −6 | 2.0919 | 43.21 | 2 | 83.7 | 3.8 | 1.9 | 0.0 |
| 1 0 −6 | 2.0888 | 43.28 | 2 | 80.5 | 3.5 | 1.6 | 0.0 |
| 3 2 −2 | 2.0820 | 43.43 | 4 | 14.3 | 0.2 | 14.5 | 4.4 |
| 2 2 2 | 2.0769 | 43.54 | 4 | 15.3 | 0.2 | 14.6 | 4.4 |
| 3 2 −1 | 2.0746 | 43.59 | 4 | 33.5 | 1.2 | 21.9 | 9.9 |
| 4 0 −4 | 2.0551 | 44.03 | 2 | 11.6 | 0.1 | 43.0 | 18.8 |
| 2 0 4 | 2.0434 | 44.29 | 2 | 17.1 | 0.1 | 41.4 | 17.3 |
| 3 2 0 | 2.0062 | 45.16 | 4 | 89.2 | 7.7 | 5.1 | 0.5 |
| 2 1 −6 | 1.9761 | 45.89 | 4 | 98.7 | 9.1 | 14.5 | 4.0 |
| 1 1 −6 | 1.9734 | 45.95 | 4 | 100.6 | 9.4 | 15.3 | 4.4 |
| 3 0 −6 | 1.9667 | 46.12 | 2 | 100.4 | 4.7 | 7.5 | 0.5 |
| 0 0 6 | 1.9590 | 46.31 | 2 | 99.9 | 4.6 | 5.8 | 0.3 |
| 1 3 0 | 1.9477 | 46.59 | 4 | 73.7 | 4.9 | 16.7 | 5.1 |
| 4 1 −4 | 1.9449 | 46.66 | 4 | 98.6 | 8.8 | 25.5 | 12.0 |
| 2 1 4 | 1.9350 | 46.92 | 4 | 86.4 | 6.6 | 20.0 | 7.3 |
| 3 2 −4 | 1.9216 | 47.27 | 4 | 48.0 | 2.0 | 13.7 | 3.4 |
| 1 2 4 | 1.9152 | 47.43 | 4 | 53.0 | 2.4 | 10.0 | 1.8 |
| 4 1 0 | 1.9134 | 47.48 | 4 | 118.2 | 12.1 | 17.3 | 5.4 |
| 1 3 −2 | 1.9001 | 47.83 | 4 | 129.5 | 14.3 | 30.5 | 16.5 |
| 0 3 2 | 1.8993 | 47.85 | 4 | 133.1 | 15.1 | 32.2 | 18.3 |
| 1 3 1 | 1.8945 | 47.98 | 4 | 7.7 | 0.1 | 13.4 | 3.2 |
| 3 2 1 | 1.8930 | 48.02 | 4 | 50.2 | 2.1 | 29.2 | 15.0 |
| 3 1 −6 | 1.8695 | 48.66 | 4 | 55.9 | 2.6 | 24.0 | 9.9 |
| 0 1 6 | 1.8629 | 48.85 | 4 | 55.8 | 2.5 | 25.9 | 11.4 |
| 2 3 −1 | 1.8218 | 50.03 | 4 | 40.7 | 1.3 | 23.9 | 9.4 |
| 2 3 −2 | 1.8035 | 50.57 | 4 | 61.6 | 2.9 | 26.2 | 11.1 |
| 1 3 2 | 1.8015 | 50.63 | 4 | 57.6 | 2.5 | 24.9 | 9.9 |
| 0 3 3 | 1.7863 | 51.09 | 4 | 37.3 | 1.0 | 24.6 | 9.6 |
| 4 0 −6 | 1.7699 | 51.60 | 2 | 33.2 | 0.4 | 25.8 | 5.2 |
| 4 2 −2 | 1.7608 | 51.89 | 4 | 147.8 | 15.5 | 42.2 | 27.4 |
| 1 0 6 | 1.7605 | 51.89 | 2 | 39.0 | 0.5 | 27.8 | 6.0 |
| 3 2 2 | 1.7564 | 52.02 | 4 | 148.7 | 15.6 | 42.9 | 28.2 |
| 2 3 −3 | 1.7459 | 52.36 | 4 | 18.2 | 0.2 | 19.3 | 5.7 |
| 4 2 −1 | 1.7356 | 52.70 | 4 | 28.8 | 0.6 | 17.9 | 4.8 |
| 2 3 1 | 1.7343 | 52.74 | 4 | 19.3 | 0.3 | 18.9 | 5.4 |
| 2 2 −6 | 1.7179 | 53.28 | 4 | 48.3 | 1.6 | 15.1 | 3.4 |
| 1 2 −6 | 1.7162 | 53.34 | 4 | 42.5 | 1.2 | 16.3 | 3.9 |
| 4 1 −6 | 1.6980 | 53.96 | 4 | 97.6 | 6.2 | 8.2 | 1.0 |
| 4 2 −4 | 1.6973 | 53.98 | 4 | 94.6 | 5.8 | 1.6 | 0.0 |
| 2 2 4 | 1.6907 | 54.21 | 4 | 97.4 | 6.1 | 2.1 | 0.1 |
| 1 1 6 | 1.6898 | 54.24 | 4 | 99.0 | 6.3 | 6.9 | 0.7 |
| 4 2 0 | 1.6762 | 54.71 | 4 | 44.4 | 1.2 | 50.9 | 36.6 |
| 5 1 −2 | 1.6612 | 55.25 | 4 | 82.6 | 4.2 | 5.0 | 0.3 |
| 2 3 −4 | 1.6594 | 55.32 | 4 | 123.5 | 9.3 | 12.2 | 2.1 |
| 0 3 4 | 1.6573 | 55.39 | 4 | 120.2 | 8.8 | 10.5 | 1.5 |
| 4 1 2 | 1.6566 | 55.42 | 4 | 80.6 | 4.0 | 5.9 | 0.5 |
| 3 3 −2 | 1.6471 | 55.77 | 4 | 132.5 | 10.6 | 14.5 | 2.9 |
| 3 2 −6 | 1.6465 | 55.79 | 4 | 150.4 | 13.6 | 38.6 | 20.5 |
| 2 3 2 | 1.6445 | 55.86 | 4 | 131.2 | 10.3 | 14.0 | 2.7 |
| 0 2 6 | 1.6420 | 55.96 | 4 | 151.2 | 13.6 | 37.7 | 19.4 |
| 5 1 −4 | 1.6410 | 55.99 | 4 | 170.2 | 17.3 | 49.6 | 33.6 |
| 3 1 4 | 1.6331 | 56.29 | 4 | 166.5 | 16.3 | 48.0 | 31.2 |
| 5 0 0 | 1.6144 | 57.00 | 2 | 113.5 | 3.7 | 18.0 | 2.1 |
| 3 2 3 | 1.6144 | 57.00 | 4 | 28.0 | 0.4 | 18.4 | 4.5 |
| 3 3 0 | 1.6087 | 57.22 | 4 | 78.5 | 3.5 | 19.4 | 5.0 |
| 5 1 −5 | 1.5860 | 58.11 | 4 | 29.1 | 0.5 | 16.4 | 3.5 |
| 2 0 −8 | 1.5811 | 58.31 | 2 | 242.9 | 16.0 | 97.3 | 60.6 |
| 1 3 −5 | 1.5701 | 58.76 | 4 | 33.6 | 0.6 | 16.2 | 3.3 |
| 3 3 −4 | 1.5641 | 59.01 | 4 | 99.6 | 5.2 | 38.9 | 19.0 |
| 1 3 4 | 1.5607 | 59.15 | 4 | 102.5 | 5.5 | 39.4 | 19.4 |
| 5 0 −6 | 1.5605 | 59.16 | 2 | 132.1 | 4.6 | 39.3 | 9.7 |
| 5 1 0 | 1.5593 | 59.21 | 4 | 61.5 | 2.0 | 44.3 | 24.5 |
| 2 3 −5 | 1.5566 | 59.32 | 4 | 40.5 | 0.9 | 26.8 | 9.0 |
| 2 0 6 | 1.5516 | 59.53 | 2 | 130.7 | 4.4 | 39.3 | 9.6 |
| 0 3 5 | 1.5264 | 60.62 | 4 | 13.7 | 0.1 | 17.2 | 3.6 |
| 3 2 −7 | 1.5082 | 61.42 | 4 | 25.1 | 0.3 | 15.3 | 2.8 |
| 0 4 0 | 1.5052 | 61.56 | 2 | 167.9 | 6.8 | 57.4 | 19.4 |
| 3 1 −8 | 1.5041 | 61.61 | 4 | 87.3 | 3.7 | 7.3 | 0.6 |
| 1 1 −8 | 1.5010 | 61.75 | 4 | 90.6 | 3.9 | 5.5 | 0.4 |
| 5 2 −4 | 1.4840 | 62.54 | 4 | 95.6 | 4.2 | 26.1 | 7.9 |
| 1 4 −1 | 1.4806 | 62.70 | 4 | 3.8 | 0.0 | 15.5 | 2.7 |
| 1 4 0 | 1.4797 | 62.74 | 4 | 7.2 | 0.0 | 24.1 | 6.7 |
| 3 2 4 | 1.4781 | 62.82 | 4 | 95.8 | 4.2 | 27.8 | 8.8 |
| 4 0 −8 | 1.4751 | 62.96 | 2 | 103.8 | 2.5 | 20.2 | 2.3 |
| 1 4 1 | 1.4560 | 63.88 | 4 | 43.6 | 0.8 | 25.8 | 7.4 |
| 2 3 −6 | 1.4483 | 64.27 | 4 | 105.7 | 4.9 | 27.5 | 8.4 |
| 1 3 −6 | 1.4472 | 64.32 | 4 | 108.5 | 5.1 | 28.8 | 9.2 |
| 5 2 −5 | 1.4429 | 64.53 | 4 | 24.8 | 0.3 | 17.3 | 3.3 |
| 6 0 −4 | 1.4412 | 64.62 | 2 | 169.6 | 6.2 | 55.5 | 16.9 |
| 4 0 4 | 1.4345 | 64.96 | 2 | 174.4 | 6.5 | 57.9 | 18.3 |
| 4 1 −8 | 1.4327 | 65.05 | 4 | 52.4 | 1.2 | 16.3 | 2.9 |
| 0 1 8 | 1.4274 | 65.32 | 4 | 54.6 | 1.3 | 15.5 | 2.6 |
| 4 3 0 | 1.4230 | 65.55 | 4 | 81.3 | 2.8 | 6.4 | 0.4 |
| 5 2 0 | 1.4227 | 65.56 | 4 | 159.3 | 10.6 | 50.2 | 27.1 |
| 2 4 −1 | 1.4222 | 65.59 | 4 | 29.5 | 0.4 | 16.8 | 3.0 |
| 1 4 −3 | 1.4164 | 65.89 | 4 | 25.7 | 0.3 | 21.6 | 5.0 |
| 2 4 −2 | 1.4134 | 66.05 | 4 | 130.3 | 7.0 | 35.4 | 13.3 |
| 1 4 2 | 1.4125 | 66.10 | 4 | 131.1 | 7.1 | 35.5 | 13.4 |
| 3 3 −6 | 1.4047 | 66.51 | 4 | 52.6 | 1.1 | 25.4 | 6.8 |
| 0 3 6 | 1.4019 | 66.66 | 4 | 48.6 | 1.0 | 25.0 | 6.6 |
| 2 2 −8 | 1.3998 | 66.78 | 4 | 124.3 | 6.2 | 37.4 | 14.7 |
| 6 1 −2 | 1.3926 | 67.16 | 4 | 91.9 | 3.4 | 30.0 | 9.4 |
| 5 1 2 | 1.3893 | 67.35 | 4 | 93.8 | 3.5 | 30.7 | 9.8 |
| 5 2 −6 | 1.3854 | 67.56 | 4 | 104.2 | 4.3 | 27.7 | 7.9 |
| 3 2 −8 | 1.3804 | 67.84 | 4 | 70.3 | 1.9 | 20.5 | 4.3 |
| 2 2 6 | 1.3792 | 67.91 | 4 | 100.6 | 3.9 | 26.2 | 7.1 |
| 1 2 −8 | 1.3780 | 67.97 | 4 | 83.3 | 2.7 | 27.1 | 7.5 |
| 5 0 −8 | 1.3666 | 68.62 | 2 | 159.9 | 4.9 | 47.7 | 11.5 |
| 6 1 −1 | 1.3601 | 69.00 | 4 | 26.3 | 0.3 | 18.8 | 3.5 |
| 1 0 8 | 1.3597 | 69.01 | 2 | 160.1 | 4.8 | 46.0 | 10.6 |
| 6 0 0 | 1.3453 | 69.86 | 2 | 104.7 | 2.0 | 58.0 | 16.6 |

### Limits

As a test, six supercells were drawn from the harmonic phonons' own distribution of displacements, with zero-point motion. This is the rms force that the harmonic constants miss in them, as a share of the whole, at the first of 100, 300 and 600 K where it passes 40%. A large share need not shift an element's mean frequency much.

| T (K) | All atoms of S8 | O | Na | Sb |
| --- | --- | --- | --- | --- |
| 600 | 46% | 49% | 45% | 44% |

Texture, absorption, anomalous scattering and diffuse scattering are left out. In S8 46% of the rms force at 600 K isn't harmonic, so its values at that temperature and above are rough. No separate long-range electric term is added to the phonons, so the splitting of longitudinal from transverse optical modes is missing at Γ and rough near it.
